# Simulated properties of PoGeO3, polymorph S49

The nominal charges in PoGeO3 are Po +2, Ge +4 and O -2. A structure search gave the polymorphs and their orderings their names. PET-MAD and PET-OMat are open learned potentials, and are named wherever they're used. These logs supplement a report on the compound, whose other calculations supply the inputs that aren't derived here.

S49, an ordered state, as partly relaxed in r²SCAN+rVV10 with no U, in fractional coordinates:
P1; a 5.045, b 8.882, c 13.567, α 104.3, β 99.6, γ 90.4
Po 0.519 0.124 0.501
Po 0.756 0.966 0.059
Po 0.420 0.629 0.425
Po 0.068 0.902 0.524
Po 0.072 0.691 0.960
Po 0.057 0.340 0.506
Po 0.069 0.256 0.009
Po 0.626 0.486 0.003
Ge 0.339 0.882 0.250
Ge 0.308 0.916 0.805
Ge 0.332 0.213 0.252
Ge 0.332 0.217 0.758
Ge 0.828 0.367 0.745
Ge 0.832 0.386 0.254
Ge 0.750 0.724 0.698
Ge 0.858 0.727 0.254
O 0.409 0.871 0.932
O 0.462 0.108 0.853
O 0.165 0.021 0.172
O 0.084 0.890 0.342
O 0.491 0.081 0.331
O 0.770 0.742 0.572
O 0.196 0.009 0.683
O 0.588 0.779 0.336
O 0.955 0.867 0.796
O 0.062 0.279 0.337
O 0.101 0.302 0.664
O 0.602 0.200 0.673
O 0.009 0.581 0.342
O 0.109 0.330 0.175
O 0.337 0.518 0.538
O 0.556 0.403 0.825
O 0.829 0.531 0.693
O 0.606 0.215 0.176
O 0.693 0.529 0.180
O 0.059 0.292 0.836
O 0.560 0.397 0.339
O 0.423 0.751 0.723
O 0.625 0.839 0.172
O 0.128 0.708 0.178
Po has 2 to 5 O at 2.02–2.88 Å; Ge has 4 to 6 O at 1.75–2.05 Å.
By those neighbours, the Po polyhedra share corners with one another and form isolated groups; the Ge polyhedra share corners and edges with one another and form sheets. All the bonds between cations and anions together form a three-dimensional network.

A calculation below may use another cell or other axes, or relax the structure again.

## Thermal expansion and heat capacity of polymorph S49

The potential here is PET-MAD (pet-mad-s v1.6.0), an open one that learned r²SCAN and covers these elements. It has no spin–orbit coupling, and no bar covers that. Po is given a mass of 208.98, and the heat and damage of radioactive decay are left out.

A harmonic crystal doesn't expand. A real one does because its frequencies change with strain, so that straining it can lower the phonons' free energy at the cost of some elastic energy. Two routes are taken. The first expands to first order about the static structure, which gives every direction. The second finds the least of the free energy over several volumes, which also gives the bulk modulus against temperature, but it keeps the static shape of the cell at each volume. Neither includes the change of frequency that the phonons' own amplitudes bring.

### Polymorph S49

The structure (P1, 40 atoms) was taken from DFT and relaxed again in PET-MAD, since phonons need a structure at rest in the forces that are used. Its volume went from 14.501 to 14.751 Å³ per atom, a change of 1.7%, and the furthest that an atom moved within the cell was 0.551 Å. The conventional cell is then a = 5.133, b = 8.878 and c = 13.515 Å, with α = 103.0°, β = 100.1° and γ = 90.5°.

The force constants come from moving each of the 40 atoms of the primitive cell by ±0.02 Å along three axes, in a supercell of 360 atoms whose shortest repeat is 18.5 Å. On a mesh of 12×8×4 wave vectors, which avoids Γ, the frequencies reach 28.18 THz and average 10.07 THz. The lowest is 0.27 THz, so none is imaginary.

The mesh's modes are spread as follows, per atom of the crystal. Each mode is divided among the elements by their shares of its kinetic energy.

| Frequency (THz) | All | O | Ge | Po |
| --- | --- | --- | --- | --- |
| 0.00 to 0.94 | 0.0111 | 0.0015 | 0.0022 | 0.0075 |
| 0.94 to 1.88 | 0.1555 | 0.0149 | 0.0167 | 0.1239 |
| 1.88 to 2.82 | 0.2526 | 0.0357 | 0.0369 | 0.1800 |
| 2.82 to 3.76 | 0.2190 | 0.0415 | 0.0449 | 0.1325 |
| 3.76 to 4.70 | 0.1729 | 0.0464 | 0.0347 | 0.0918 |
| 4.70 to 5.64 | 0.1518 | 0.0676 | 0.0542 | 0.0301 |
| 5.64 to 6.58 | 0.1620 | 0.0762 | 0.0734 | 0.0124 |
| 6.58 to 7.52 | 0.1737 | 0.1135 | 0.0545 | 0.0057 |
| 7.52 to 8.46 | 0.1708 | 0.1231 | 0.0442 | 0.0035 |
| 8.46 to 9.39 | 0.1467 | 0.0942 | 0.0499 | 0.0026 |
| 9.39 to 10.33 | 0.0740 | 0.0451 | 0.0277 | 0.0012 |
| 10.33 to 11.27 | 0.1042 | 0.0737 | 0.0285 | 0.0020 |
| 11.27 to 12.21 | 0.1339 | 0.1046 | 0.0269 | 0.0023 |
| 12.21 to 13.15 | 0.1186 | 0.0950 | 0.0223 | 0.0013 |
| 13.15 to 14.09 | 0.1139 | 0.0929 | 0.0203 | 0.0007 |
| 14.09 to 15.03 | 0.0792 | 0.0686 | 0.0103 | 0.0002 |
| 15.03 to 15.97 | 0.1210 | 0.1064 | 0.0143 | 0.0003 |
| 15.97 to 16.91 | 0.1113 | 0.1014 | 0.0096 | 0.0003 |
| 16.91 to 17.85 | 0.0607 | 0.0563 | 0.0041 | 0.0003 |
| 17.85 to 18.79 | 0.0613 | 0.0577 | 0.0033 | 0.0004 |
| 18.79 to 19.73 | 0.1133 | 0.1073 | 0.0056 | 0.0003 |
| 19.73 to 20.67 | 0.0676 | 0.0646 | 0.0028 | 0.0002 |
| 20.67 to 21.61 | 0.0901 | 0.0846 | 0.0052 | 0.0002 |
| 21.61 to 22.55 | 0.0432 | 0.0415 | 0.0016 | 0.0002 |
| 22.55 to 23.49 | 0.0417 | 0.0394 | 0.0022 | 0.0001 |
| 26.31 to 27.25 | 0.0250 | 0.0228 | 0.0022 | 0.0000 |
| 27.25 to 28.18 | 0.0250 | 0.0235 | 0.0015 | 0.0000 |

#### Heat capacity and entropy

With x = hν/kT, a mode adds k·x²eˣ/(eˣ − 1)² to the heat capacity, k[x/(eˣ − 1) − ln(1 − e⁻ˣ)] to the entropy, and hν/2 + kT ln(1 − e⁻ˣ) to the free energy. These are averaged over the mesh, and given per atom. The mean square frequency is 143.85 THz², which corresponds to a Debye temperature of (h/k)·√(5⟨ν²⟩/3) = 743 K.

| T (K) | Free energy (meV) | Energy (meV) | Entropy (k) | Cv (k) | Cv (J/(g K)) |
| --- | --- | --- | --- | --- | --- |
| 0 | 62.45 | 62.45 | 0.0000 | 0.0000 | 0.0000 |
| 30 | 62.37 | 62.64 | 0.1051 | 0.2435 | 0.0307 |
| 40 | 62.24 | 62.91 | 0.1947 | 0.3863 | 0.0487 |
| 50 | 62.03 | 63.31 | 0.2958 | 0.5234 | 0.0660 |
| 75 | 61.10 | 64.78 | 0.5686 | 0.8360 | 0.1054 |
| 100 | 59.58 | 66.88 | 0.8474 | 1.1100 | 0.1400 |
| 125 | 57.46 | 69.54 | 1.1216 | 1.3515 | 0.1705 |
| 150 | 54.75 | 72.68 | 1.3872 | 1.5636 | 0.1972 |
| 200 | 47.68 | 80.20 | 1.8866 | 1.9079 | 0.2406 |
| 250 | 38.56 | 88.99 | 2.3410 | 2.1612 | 0.2726 |
| 300 | 27.57 | 98.72 | 2.7522 | 2.3453 | 0.2958 |
| 350 | 14.90 | 109.13 | 3.1244 | 2.4797 | 0.3128 |
| 400 | 0.70 | 120.04 | 3.4623 | 2.5791 | 0.3253 |
| 450 | −14.90 | 131.32 | 3.7706 | 2.6540 | 0.3347 |
| 500 | −31.76 | 142.89 | 4.0533 | 2.7114 | 0.3420 |
| 600 | −68.91 | 166.62 | 4.5553 | 2.7914 | 0.3521 |
| 700 | −110.08 | 190.91 | 4.9898 | 2.8429 | 0.3586 |
| 800 | −154.75 | 215.57 | 5.3718 | 2.8777 | 0.3630 |
| 900 | −202.54 | 240.48 | 5.7122 | 2.9022 | 0.3660 |
| 1000 | −253.10 | 265.57 | 6.0190 | 2.9201 | 0.3683 |

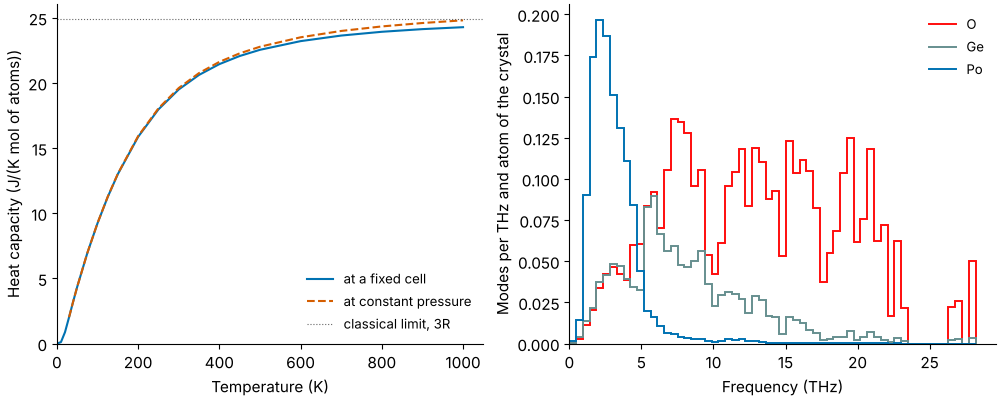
The lattice's heat capacity in S49 (left), and the density of the phonons from which it comes, divided among the elements by their shares of each mode's kinetic energy (right).

#### Stiffness

The cell was strained by ±0.6% in each of the six Voigt directions, with shears as engineering strains, and its atoms were relaxed each time. x, y and z are the Cartesian axes in which the conventional cell's unit vectors are a = (1.000, −0.001, −0.003), b = (−0.007, 1.000, 0.012), c = (−0.173, −0.238, 0.956). Stresses are in GPa, and positive in tension.

| Strain | xx | yy | zz | yz | xz | xy | Energy (meV/atom) | Largest shift (Å) |
| --- | --- | --- | --- | --- | --- | --- | --- | --- |
| +xx | 0.963 | 0.452 | 0.223 | −0.012 | 0.027 | 0.052 | 0.267 | 0.027 |
| −xx | −0.985 | −0.471 | −0.234 | 0.012 | −0.026 | −0.057 | 0.271 | 0.027 |
| +yy | 0.455 | 0.963 | 0.224 | −0.059 | −0.053 | 0.055 | 0.267 | 0.030 |
| −yy | −0.469 | −0.988 | −0.236 | 0.056 | 0.056 | −0.057 | 0.272 | 0.029 |
| +zz | 0.219 | 0.222 | 1.142 | −0.072 | −0.033 | 0.055 | 0.320 | 0.032 |
| −zz | −0.236 | −0.236 | −1.237 | 0.073 | 0.020 | −0.063 | 0.338 | 0.029 |
| +yz | −0.011 | −0.059 | −0.073 | 0.165 | 0.044 | −0.056 | 0.046 | 0.011 |
| −yz | 0.012 | 0.056 | 0.071 | −0.170 | −0.043 | 0.057 | 0.047 | 0.011 |
| +xz | 0.027 | −0.055 | −0.029 | 0.042 | 0.195 | −0.017 | 0.054 | 0.008 |
| −xz | −0.027 | 0.053 | 0.023 | −0.045 | −0.196 | 0.016 | 0.054 | 0.008 |
| +xy | 0.053 | 0.055 | 0.058 | −0.058 | −0.015 | 0.351 | 0.097 | 0.012 |
| −xy | −0.056 | −0.057 | −0.061 | 0.056 | 0.017 | −0.355 | 0.098 | 0.013 |

Each column of the stiffness is the difference between two such stresses over 0.012. So C₁₁ = (0.963 − (−0.985))/0.012 = 162.4 GPa. Making the matrix symmetric and giving it the relaxed structure's symmetry changes no entry by more than 0.1 GPa.

| C (GPa) | xx | yy | zz | yz | xz | xy |
| --- | --- | --- | --- | --- | --- | --- |
| xx | 162.4 | 77.0 | 38.0 | −2.0 | 4.4 | 9.1 |
| yy | 77.0 | 162.6 | 38.3 | −9.6 | −9.1 | 9.3 |
| zz | 38.0 | 38.3 | 198.3 | −12.0 | −4.4 | 9.9 |
| yz | −2.0 | −9.6 | −12.0 | 27.9 | 7.2 | −9.4 |
| xz | 4.4 | −9.1 | −4.4 | 7.2 | 32.7 | −2.7 |
| xy | 9.1 | 9.3 | 9.9 | −9.4 | −2.7 | 58.8 |

Its least eigenvalue is 21.3 GPa, so it resists every strain. Its inverse is the compliance S, and one over the sum of S's upper left nine entries is the static bulk modulus under even pressure, 89.1 GPa.

#### Grüneisen parameters

The force constants were calculated again in each of the twelve strained cells. A mode with eigenvector e and angular frequency ω then has γᵢ = −⟨e|∂D/∂εᵢ|e⟩/(2ω²) = −∂ln ω/∂εᵢ, where D is the dynamical matrix, and its volume parameter is the mean of γ along x, y and z. The optical modes at Γ are these. Modes within 0.005 THz share their mean. No separate long-range electric term is added to the phonons, so the splitting of longitudinal from transverse optical modes is missing at Γ and rough near it.

| Mode | THz | Mostly | γ xx | γ yy | γ zz | γ volume |
| --- | --- | --- | --- | --- | --- | --- |
| 4 | 1.24 | Ge 51% | −2.41 | −0.41 | −3.89 | −2.24 |
| 5 | 1.33 | Po 94% | 1.26 | 1.18 | −0.94 | 0.50 |
| 6 | 1.43 | Po 93% | 0.29 | 0.53 | −0.49 | 0.11 |
| 7 | 1.77 | Ge 43% | 0.84 | 1.44 | 0.83 | 1.04 |
| 8 | 1.86 | Po 82% | −0.19 | 0.44 | 1.41 | 0.55 |
| 9 | 1.95 | Po 65% | −0.51 | 1.22 | 0.42 | 0.38 |
| 10 | 2.05 | Po 70% | −0.08 | −0.18 | 1.84 | 0.53 |
| 11 | 2.19 | Po 77% | 0.18 | 1.37 | 0.81 | 0.78 |
| 12 | 2.33 | Po 85% | 0.96 | 2.20 | 1.60 | 1.58 |
| 13 | 2.46 | Po 57% | −0.25 | 1.04 | 0.48 | 0.42 |
| 14 | 2.49 | Po 66% | 0.80 | 0.94 | 0.69 | 0.81 |
| 15 | 2.55 | Po 79% | 1.45 | 2.27 | 0.29 | 1.33 |
| 16 | 2.63 | Po 53% | 0.09 | 0.63 | 2.73 | 1.15 |
| 17 | 2.68 | Po 78% | 0.23 | 1.67 | 0.93 | 0.94 |
| 18 | 2.72 | Po 59% | 0.05 | 0.42 | 0.98 | 0.48 |
| 19 | 2.96 | Po 35% | −0.11 | −0.24 | 0.31 | −0.01 |
| 20 | 2.98 | Po 58% | 1.51 | 2.05 | 0.52 | 1.36 |
| 21 | 3.04 | Po 69% | 0.32 | 1.29 | 2.44 | 1.35 |
| 22 | 3.20 | Po 78% | 1.29 | 1.94 | 3.70 | 2.31 |
| 23 | 3.24 | Po 54% | 1.62 | 1.42 | 0.09 | 1.04 |
| 24 | 3.41 | Po 59% | 0.17 | 0.46 | 0.82 | 0.48 |
| 25 | 3.47 | Po 82% | 1.26 | 2.24 | 1.24 | 1.58 |
| 26 | 3.63 | Po 55% | 0.87 | 0.95 | 0.99 | 0.94 |
| 27 | 3.70 | Po 79% | 1.14 | 1.86 | 2.56 | 1.85 |
| 28 | 3.80 | Po 80% | 1.45 | 1.25 | 1.05 | 1.25 |
| 29 | 3.96 | Po 81% | 0.98 | 1.38 | 1.29 | 1.22 |
| 30 | 4.02 | Po 66% | 0.55 | 0.96 | 1.08 | 0.86 |
| 31 | 4.33 | O 58% | −0.25 | 0.35 | −0.30 | −0.06 |
| 32 | 4.51 | Po 72% | 0.32 | 0.65 | 0.23 | 0.40 |
| 33 | 4.64 | Po 56% | −0.26 | 0.41 | 0.42 | 0.19 |
| 34 | 4.84 | Po 69% | 0.30 | 0.65 | 1.04 | 0.67 |
| 35 | 5.05 | O 63% | 0.78 | 0.93 | 1.66 | 1.12 |
| 36 | 5.16 | O 63% | 0.44 | 0.28 | −0.44 | 0.09 |
| 37 | 5.46 | Ge 47% | 0.50 | 1.13 | 1.65 | 1.09 |
| 38 | 5.49 | Ge 47% | 1.01 | 0.45 | 1.62 | 1.03 |
| 39 | 5.66 | Ge 70% | 0.67 | 1.25 | 1.82 | 1.25 |
| 40 | 5.72 | Ge 55% | 0.75 | 0.53 | 0.29 | 0.52 |
| 41 | 5.91 | Ge 46% | 0.84 | 0.66 | 1.63 | 1.04 |
| 42 | 6.04 | Ge 51% | 0.93 | 0.81 | 1.21 | 0.98 |
| 43 | 6.16 | Ge 48% | 0.65 | 0.29 | 1.23 | 0.72 |
| 44 | 6.32 | Ge 58% | 0.68 | 0.95 | 0.12 | 0.59 |
| 45 | 6.61 | Ge 57% | 0.40 | 0.22 | 1.45 | 0.69 |
| 46 | 6.82 | O 53% | 0.73 | 1.76 | 0.21 | 0.90 |
| 47 | 7.00 | O 82% | 0.12 | 0.99 | 0.60 | 0.57 |
| 48 | 7.03 | O 77% | 0.25 | 0.49 | −0.20 | 0.18 |
| 49 | 7.16 | O 77% | 0.89 | 0.76 | 1.58 | 1.08 |
| 50 | 7.28 | O 58% | 0.62 | 0.85 | −0.14 | 0.45 |
| 51 | 7.39 | O 84% | 0.59 | 1.07 | 0.49 | 0.72 |
| 52 | 7.41 | O 70% | 0.74 | 0.92 | 1.14 | 0.94 |
| 53 | 7.57 | O 85% | 1.17 | 0.62 | 0.92 | 0.91 |
| 54 | 7.73 | O 74% | 1.00 | 1.07 | 1.57 | 1.21 |
| 55 | 7.89 | O 73% | 0.63 | 0.77 | 0.86 | 0.76 |
| 56 | 8.15 | O 81% | 1.21 | 1.27 | 1.26 | 1.25 |
| 57 | 8.17 | O 66% | 1.10 | 0.76 | 0.61 | 0.82 |
| 58 | 8.34 | O 82% | 1.21 | 1.13 | 0.77 | 1.04 |
| 59 | 8.44 | O 68% | 0.71 | 0.80 | 0.27 | 0.59 |
| 60 | 8.65 | O 75% | 0.76 | 0.22 | 0.67 | 0.55 |
| 61 | 8.68 | O 67% | 1.03 | 0.80 | 0.62 | 0.82 |
| 62 | 9.01 | Ge 50% | 1.33 | 1.16 | 0.54 | 1.01 |
| 63 | 9.21 | O 83% | 1.43 | 1.29 | 0.66 | 1.13 |
| 64 | 9.29 | O 55% | 1.40 | 1.31 | 0.32 | 1.01 |
| 65 | 9.36 | O 64% | 0.82 | 0.77 | 0.80 | 0.80 |
| 66 | 9.75 | Ge 66% | 1.12 | 1.41 | 0.90 | 1.15 |
| 67 | 10.03 | O 55% | 0.89 | 0.93 | 0.23 | 0.68 |
| 68 | 10.06 | O 73% | 1.48 | 0.85 | 1.12 | 1.15 |
| 69 | 10.37 | O 59% | 0.92 | 0.92 | 1.29 | 1.04 |
| 70 | 10.66 | O 62% | 0.67 | 0.89 | 1.24 | 0.93 |
| 71 | 10.98 | O 73% | 1.04 | 1.00 | 0.68 | 0.91 |
| 72 | 11.05 | O 69% | 1.36 | 0.74 | 0.92 | 1.01 |
| 73 | 11.17 | O 64% | 1.10 | 0.63 | 1.43 | 1.05 |
| 74 | 11.34 | O 85% | 0.91 | 1.12 | 1.58 | 1.21 |
| 75 | 11.46 | O 79% | 1.35 | 1.01 | 1.41 | 1.26 |
| 76 | 11.85 | O 88% | 1.27 | 1.17 | 1.42 | 1.29 |
| 77 | 11.94 | O 85% | 1.51 | 1.24 | 1.00 | 1.25 |
| 78 | 12.28 | O 72% | 1.09 | 0.78 | 0.59 | 0.82 |
| 79 | 12.47 | O 77% | 1.04 | 1.83 | 0.72 | 1.20 |
| 80 | 12.59 | O 83% | 1.23 | 1.15 | 0.77 | 1.05 |
| 81 | 12.90 | O 77% | 1.20 | 1.37 | 1.06 | 1.21 |
| 82 | 12.95 | O 76% | 0.96 | 1.65 | 0.71 | 1.11 |
| 83 | 13.09 | O 73% | 1.06 | 1.19 | 0.44 | 0.90 |
| 84 | 13.25 | O 89% | 1.65 | 1.19 | 0.00 | 0.95 |
| 85 | 13.55 | O 72% | 1.19 | 1.08 | 0.93 | 1.06 |
| 86 | 13.89 | O 86% | 1.23 | 1.04 | 0.60 | 0.96 |
| 87 | 13.95 | O 86% | 1.26 | 1.16 | 0.46 | 0.96 |
| 88 | 14.38 | O 87% | 1.47 | 1.40 | 0.60 | 1.16 |
| 89 | 14.47 | O 83% | 1.05 | 1.19 | 0.18 | 0.81 |
| 90 | 14.81 | O 91% | 1.37 | 1.04 | 0.52 | 0.97 |
| 91 | 15.05 | O 89% | 1.03 | 1.06 | 0.75 | 0.95 |
| 92 | 15.31 | O 87% | 1.23 | 0.97 | 0.38 | 0.86 |
| 93 | 15.50 | O 87% | 1.20 | 0.88 | 0.58 | 0.88 |
| 94 | 15.61 | O 90% | 0.97 | 0.91 | 0.71 | 0.87 |
| 95 | 15.91 | O 92% | 0.69 | 1.34 | 0.35 | 0.79 |
| 96 | 16.03 | O 88% | 0.87 | 1.13 | 0.00 | 0.67 |
| 97 | 16.44 | O 93% | 1.01 | 1.38 | 0.75 | 1.05 |
| 98 | 16.56 | O 96% | 1.17 | 0.63 | 1.32 | 1.04 |
| 99 | 16.72 | O 91% | 0.89 | 1.06 | 0.42 | 0.79 |
| 100 | 16.76 | O 93% | 0.97 | 0.99 | 0.50 | 0.82 |
| 101 | 17.56 | O 91% | 0.76 | 0.39 | 0.94 | 0.69 |
| 102 | 18.05 | O 93% | 0.51 | 0.85 | 0.16 | 0.51 |
| 103 | 18.64 | O 97% | 0.80 | 0.71 | 0.42 | 0.65 |
| 104 | 18.85 | O 93% | 0.94 | 0.51 | 0.47 | 0.64 |
| 105 | 19.14 | O 98% | 0.75 | 0.31 | 0.43 | 0.50 |
| 106 | 19.30 | O 97% | 0.69 | 0.43 | 0.26 | 0.46 |
| 107 | 19.43 | O 96% | 0.63 | 0.87 | 0.47 | 0.66 |
| 108 | 19.57 | O 93% | 0.50 | 0.60 | 1.10 | 0.73 |
| 109 | 19.81 | O 91% | 0.34 | 0.55 | 1.22 | 0.70 |
| 110 | 20.31 | O 97% | 0.86 | 0.58 | −0.05 | 0.46 |
| 111 | 20.55 | O 94% | 0.17 | 0.24 | 0.41 | 0.28 |
| 112 | 20.67 | O 98% | 0.30 | 0.22 | 0.93 | 0.48 |
| 113 | 20.94 | O 95% | 0.26 | 0.35 | 0.57 | 0.39 |
| 114 | 21.36 | O 89% | 0.22 | 0.46 | 0.07 | 0.25 |
| 115 | 21.64 | O 97% | −0.03 | 0.09 | 1.39 | 0.48 |
| 116 | 21.95 | O 97% | 0.16 | 0.12 | 1.83 | 0.70 |
| 117 | 22.27 | O 93% | 0.21 | −0.08 | 0.08 | 0.07 |
| 118 | 22.91 | O 96% | 0.23 | 0.28 | 1.93 | 0.81 |
| 119 | 26.74 | O 92% | −0.05 | 0.32 | 0.23 | 0.17 |
| 120 | 28.10 | O 94% | 0.35 | 0.43 | −0.15 | 0.21 |

Over the whole mesh, with the branches numbered by frequency at each wave vector:

| Branch | Range (THz) | Mean γ | Its standard deviation | Heat capacity at 300 K (k) | Mostly |
| --- | --- | --- | --- | --- | --- |
| 1 | 0.27 to 1.36 | 0.14 | 0.81 | 0.997 | Po 77% |
| 2 | 0.35 to 1.45 | 0.15 | 0.82 | 0.997 | Po 78% |
| 3 | 0.58 to 1.53 | 0.30 | 0.71 | 0.996 | Po 82% |
| 4 | 1.00 to 1.69 | 0.35 | 0.48 | 0.995 | Po 83% |
| 5 | 1.29 to 1.77 | 0.53 | 0.50 | 0.995 | Po 83% |
| 6 | 1.47 to 1.91 | 0.31 | 0.57 | 0.994 | Po 74% |
| 7 | 1.68 to 2.01 | 0.55 | 0.50 | 0.993 | Po 75% |
| 8 | 1.84 to 2.10 | 0.69 | 0.32 | 0.992 | Po 75% |
| 9 | 1.91 to 2.18 | 0.65 | 0.39 | 0.991 | Po 73% |
| 10 | 2.03 to 2.27 | 0.69 | 0.37 | 0.990 | Po 72% |
| 11 | 2.13 to 2.33 | 0.69 | 0.36 | 0.989 | Po 73% |
| 12 | 2.25 to 2.44 | 0.73 | 0.43 | 0.988 | Po 72% |
| 13 | 2.30 to 2.53 | 0.79 | 0.40 | 0.988 | Po 72% |
| 14 | 2.41 to 2.63 | 0.84 | 0.37 | 0.987 | Po 70% |
| 15 | 2.46 to 2.72 | 0.78 | 0.36 | 0.985 | Po 67% |
| 16 | 2.62 to 2.81 | 0.85 | 0.32 | 0.984 | Po 68% |
| 17 | 2.69 to 2.87 | 0.90 | 0.33 | 0.983 | Po 69% |
| 18 | 2.75 to 2.95 | 0.82 | 0.33 | 0.983 | Po 64% |
| 19 | 2.84 to 3.04 | 1.13 | 0.50 | 0.982 | Po 68% |
| 20 | 2.93 to 3.21 | 1.12 | 0.44 | 0.980 | Po 61% |
| 21 | 2.98 to 3.38 | 0.96 | 0.29 | 0.979 | Po 49% |
| 22 | 3.10 to 3.50 | 1.23 | 0.45 | 0.977 | Po 54% |
| 23 | 3.19 to 3.58 | 1.35 | 0.42 | 0.975 | Po 56% |
| 24 | 3.31 to 3.67 | 1.22 | 0.34 | 0.974 | Po 60% |
| 25 | 3.43 to 3.87 | 1.22 | 0.30 | 0.972 | Po 61% |
| 26 | 3.53 to 3.94 | 1.40 | 0.21 | 0.970 | Po 66% |
| 27 | 3.64 to 4.10 | 1.20 | 0.35 | 0.968 | Po 61% |
| 28 | 3.72 to 4.21 | 0.98 | 0.24 | 0.966 | Po 60% |
| 29 | 3.91 to 4.33 | 0.74 | 0.25 | 0.964 | Po 49% |
| 30 | 4.02 to 4.53 | 0.65 | 0.23 | 0.962 | Po 48% |
| 31 | 4.27 to 4.66 | 0.37 | 0.22 | 0.959 | O 40% |
| 32 | 4.37 to 4.83 | 0.43 | 0.15 | 0.957 | Po 46% |
| 33 | 4.54 to 5.05 | 0.53 | 0.25 | 0.954 | Po 55% |
| 34 | 4.62 to 5.19 | 0.74 | 0.22 | 0.950 | Po 43% |
| 35 | 4.91 to 5.30 | 0.73 | 0.23 | 0.947 | O 50% |
| 36 | 5.10 to 5.43 | 0.70 | 0.24 | 0.944 | O 53% |
| 37 | 5.25 to 5.61 | 0.84 | 0.18 | 0.940 | O 47% |
| 38 | 5.36 to 5.82 | 0.82 | 0.23 | 0.938 | Ge 45% |
| 39 | 5.52 to 5.98 | 0.82 | 0.24 | 0.935 | Ge 52% |
| 40 | 5.60 to 6.05 | 0.71 | 0.13 | 0.932 | Ge 49% |
| 41 | 5.65 to 6.15 | 0.68 | 0.18 | 0.930 | O 48% |
| 42 | 5.87 to 6.29 | 0.70 | 0.18 | 0.926 | O 49% |
| 43 | 5.93 to 6.46 | 0.77 | 0.13 | 0.923 | O 46% |
| 44 | 6.00 to 6.53 | 0.77 | 0.13 | 0.921 | O 49% |
| 45 | 6.24 to 6.65 | 0.68 | 0.22 | 0.915 | O 50% |
| 46 | 6.51 to 6.87 | 0.83 | 0.11 | 0.910 | O 57% |
| 47 | 6.71 to 7.02 | 0.75 | 0.16 | 0.906 | O 67% |
| 48 | 6.80 to 7.08 | 0.77 | 0.17 | 0.903 | O 65% |
| 49 | 6.86 to 7.28 | 0.76 | 0.12 | 0.899 | O 65% |
| 50 | 7.06 to 7.34 | 0.72 | 0.13 | 0.896 | O 67% |
| 51 | 7.21 to 7.46 | 0.70 | 0.12 | 0.893 | O 68% |
| 52 | 7.29 to 7.58 | 0.83 | 0.17 | 0.890 | O 67% |
| 53 | 7.47 to 7.74 | 0.87 | 0.14 | 0.886 | O 71% |
| 54 | 7.65 to 7.90 | 0.96 | 0.12 | 0.881 | O 73% |
| 55 | 7.73 to 7.99 | 0.85 | 0.12 | 0.878 | O 74% |
| 56 | 7.83 to 8.24 | 0.86 | 0.15 | 0.874 | O 72% |
| 57 | 7.97 to 8.32 | 0.93 | 0.15 | 0.870 | O 73% |
| 58 | 8.13 to 8.40 | 0.77 | 0.17 | 0.866 | O 69% |
| 59 | 8.18 to 8.63 | 0.63 | 0.20 | 0.861 | O 74% |
| 60 | 8.23 to 8.80 | 0.78 | 0.14 | 0.856 | O 63% |
| 61 | 8.37 to 9.00 | 0.89 | 0.15 | 0.852 | O 62% |
| 62 | 8.64 to 9.08 | 0.92 | 0.14 | 0.846 | O 63% |
| 63 | 8.86 to 9.21 | 1.04 | 0.12 | 0.842 | O 64% |
| 64 | 8.92 to 9.39 | 1.02 | 0.15 | 0.838 | O 63% |
| 65 | 9.03 to 9.53 | 0.86 | 0.13 | 0.832 | O 65% |
| 66 | 9.16 to 9.86 | 1.00 | 0.12 | 0.826 | O 57% |
| 67 | 9.45 to 10.26 | 0.86 | 0.13 | 0.814 | O 61% |
| 68 | 10.10 to 10.62 | 0.96 | 0.07 | 0.801 | O 68% |
| 69 | 10.35 to 10.92 | 0.97 | 0.10 | 0.791 | O 69% |
| 70 | 10.60 to 11.18 | 0.94 | 0.11 | 0.783 | O 67% |
| 71 | 10.86 to 11.33 | 0.96 | 0.09 | 0.775 | O 74% |
| 72 | 11.01 to 11.50 | 1.04 | 0.11 | 0.769 | O 76% |
| 73 | 11.13 to 11.63 | 1.00 | 0.08 | 0.764 | O 76% |
| 74 | 11.35 to 11.77 | 1.03 | 0.08 | 0.758 | O 75% |
| 75 | 11.48 to 11.91 | 1.18 | 0.10 | 0.751 | O 80% |
| 76 | 11.80 to 11.99 | 1.12 | 0.13 | 0.745 | O 78% |
| 77 | 11.94 to 12.27 | 1.23 | 0.09 | 0.739 | O 82% |
| 78 | 12.16 to 12.53 | 1.16 | 0.13 | 0.731 | O 81% |
| 79 | 12.34 to 12.76 | 1.10 | 0.08 | 0.722 | O 80% |
| 80 | 12.59 to 12.86 | 1.14 | 0.08 | 0.715 | O 80% |
| 81 | 12.82 to 13.14 | 1.08 | 0.10 | 0.709 | O 81% |
| 82 | 12.91 to 13.32 | 1.00 | 0.08 | 0.702 | O 78% |
| 83 | 12.99 to 13.45 | 1.03 | 0.08 | 0.697 | O 78% |
| 84 | 13.26 to 13.62 | 1.00 | 0.08 | 0.690 | O 81% |
| 85 | 13.44 to 13.90 | 1.00 | 0.10 | 0.682 | O 82% |
| 86 | 13.78 to 14.12 | 1.01 | 0.10 | 0.672 | O 84% |
| 87 | 13.93 to 14.28 | 1.06 | 0.10 | 0.665 | O 85% |
| 88 | 14.17 to 14.49 | 1.08 | 0.10 | 0.656 | O 84% |
| 89 | 14.37 to 14.77 | 0.99 | 0.13 | 0.648 | O 88% |
| 90 | 14.74 to 15.23 | 0.95 | 0.09 | 0.633 | O 91% |
| 91 | 14.97 to 15.44 | 0.90 | 0.07 | 0.624 | O 88% |
| 92 | 15.20 to 15.63 | 0.90 | 0.07 | 0.618 | O 88% |
| 93 | 15.35 to 15.86 | 0.90 | 0.07 | 0.610 | O 89% |
| 94 | 15.58 to 15.99 | 0.85 | 0.11 | 0.602 | O 87% |
| 95 | 15.82 to 16.17 | 0.81 | 0.10 | 0.596 | O 87% |
| 96 | 15.94 to 16.32 | 0.84 | 0.10 | 0.590 | O 90% |
| 97 | 16.16 to 16.53 | 0.91 | 0.07 | 0.581 | O 92% |
| 98 | 16.37 to 16.72 | 0.92 | 0.09 | 0.575 | O 92% |
| 99 | 16.60 to 17.12 | 0.81 | 0.12 | 0.564 | O 92% |
| 100 | 16.75 to 17.40 | 0.78 | 0.08 | 0.556 | O 93% |
| 101 | 17.13 to 17.62 | 0.65 | 0.06 | 0.545 | O 93% |
| 102 | 17.66 to 18.22 | 0.56 | 0.04 | 0.524 | O 94% |
| 103 | 18.02 to 18.73 | 0.63 | 0.02 | 0.508 | O 95% |
| 104 | 18.28 to 19.02 | 0.64 | 0.02 | 0.501 | O 93% |
| 105 | 19.00 to 19.21 | 0.49 | 0.06 | 0.484 | O 97% |
| 106 | 19.11 to 19.31 | 0.51 | 0.08 | 0.480 | O 96% |
| 107 | 19.24 to 19.46 | 0.63 | 0.07 | 0.475 | O 94% |
| 108 | 19.48 to 19.67 | 0.60 | 0.12 | 0.469 | O 93% |
| 109 | 19.65 to 19.83 | 0.68 | 0.06 | 0.462 | O 95% |
| 110 | 20.01 to 20.32 | 0.52 | 0.05 | 0.448 | O 97% |
| 111 | 20.56 to 20.66 | 0.24 | 0.03 | 0.434 | O 94% |
| 112 | 20.67 to 20.77 | 0.46 | 0.05 | 0.430 | O 97% |
| 113 | 20.78 to 21.03 | 0.41 | 0.02 | 0.423 | O 92% |
| 114 | 21.08 to 21.45 | 0.26 | 0.06 | 0.414 | O 91% |
| 115 | 21.46 to 21.78 | 0.49 | 0.08 | 0.402 | O 96% |
| 116 | 21.69 to 22.07 | 0.68 | 0.07 | 0.395 | O 97% |
| 117 | 22.29 to 22.75 | 0.46 | 0.27 | 0.372 | O 94% |
| 118 | 22.82 to 23.20 | 0.43 | 0.28 | 0.360 | O 94% |
| 119 | 26.74 to 26.85 | 0.18 | 0.02 | 0.260 | O 91% |
| 120 | 28.07 to 28.18 | 0.20 | 0.01 | 0.230 | O 94% |

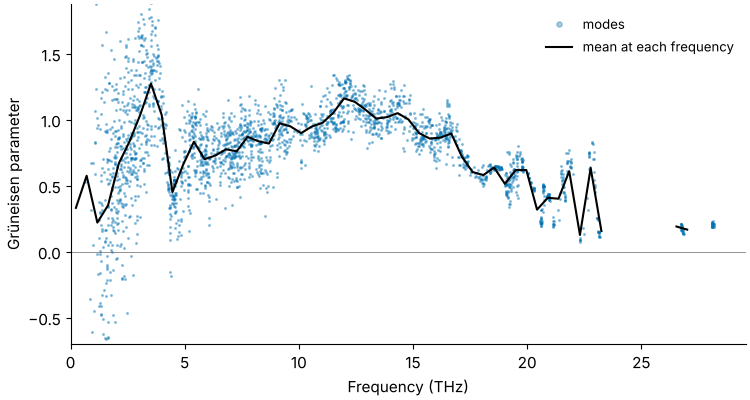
The volume Grüneisen parameters of 2,500 modes of S49 picked at random from the mesh, of which 25 lie outside the plot. A positive one softens as the crystal swells. Modes with a negative one hold 2.6% of the heat capacity at 300 K.

#### Expansion to first order

Warming at a fixed cell builds up a thermal pressure, positive in compression, whose slope with temperature is Σ c·γᵢ/V over the modes, where c is a mode's heat capacity. Letting the cell yield turns that into α = S·Σ c·γ/V. At 300 K, Cv = 2.3453 k per atom and V = 14.751 Å³ per atom, so Cv/V = 2.1952 MPa/K.

| Direction | γ, weighted by heat capacity | Thermal pressure's slope (MPa/K) | α (10⁻⁶/K) |
| --- | --- | --- | --- |
| xx | 0.678 | 1.489 | 2.71 |
| yy | 0.933 | 2.048 | 10.14 |
| zz | 0.822 | 1.805 | 7.32 |
| yz | 0.083 | 0.181 | 15.21 |
| xz | −0.045 | −0.098 | −2.68 |
| xy | 0.117 | 0.257 | 3.44 |

The first three add up to a volume coefficient of 20.2×10⁻⁶/K, and the shears are engineering strains. The tensor's principal values are −0.4, 4.1, 16.5×10⁻⁶/K. Zero-point motion alone swells the static cell by 0.57% in volume. The heat capacity at constant pressure adds T·V·α·C·α, which is 0.0134 k per atom at 300 K.

| T (K) | γ = αBV/Cv | α along a (10⁻⁶/K) | along b | along c | α volume | Volume over the static one (%) | Cp (J/(K mol of atoms)) |
| --- | --- | --- | --- | --- | --- | --- | --- |
| 30 | 0.670 | −0.99 | 1.76 | 0.09 | 1.72 | 0.571 | 2.025 |
| 40 | 0.728 | −1.22 | 2.64 | 0.36 | 2.96 | 0.573 | 3.213 |
| 50 | 0.759 | −1.30 | 3.40 | 0.64 | 4.18 | 0.577 | 4.354 |
| 75 | 0.791 | −1.12 | 4.87 | 1.32 | 6.95 | 0.591 | 6.957 |
| 100 | 0.807 | −0.65 | 6.01 | 1.91 | 9.41 | 0.612 | 9.241 |
| 125 | 0.817 | −0.08 | 6.94 | 2.43 | 11.60 | 0.638 | 11.256 |
| 150 | 0.822 | 0.50 | 7.73 | 2.87 | 13.51 | 0.669 | 13.030 |
| 200 | 0.825 | 1.49 | 8.92 | 3.58 | 16.54 | 0.745 | 15.917 |
| 250 | 0.822 | 2.21 | 9.74 | 4.09 | 18.68 | 0.833 | 18.051 |
| 300 | 0.818 | 2.72 | 10.30 | 4.47 | 20.17 | 0.931 | 19.611 |
| 350 | 0.815 | 3.08 | 10.69 | 4.74 | 21.24 | 1.034 | 20.760 |
| 400 | 0.812 | 3.34 | 10.97 | 4.94 | 22.00 | 1.142 | 21.618 |
| 450 | 0.809 | 3.53 | 11.18 | 5.09 | 22.57 | 1.254 | 22.271 |
| 500 | 0.807 | 3.67 | 11.33 | 5.21 | 23.00 | 1.368 | 22.778 |
| 600 | 0.804 | 3.87 | 11.55 | 5.37 | 23.60 | 1.601 | 23.503 |
| 700 | 0.802 | 4.00 | 11.68 | 5.48 | 23.97 | 1.839 | 23.990 |
| 800 | 0.801 | 4.08 | 11.77 | 5.55 | 24.23 | 2.080 | 24.338 |
| 900 | 0.800 | 4.14 | 11.84 | 5.60 | 24.40 | 2.324 | 24.600 |
| 1000 | 0.799 | 4.18 | 11.88 | 5.64 | 24.53 | 2.568 | 24.806 |

Under 30 K the mesh is too coarse for the few modes that count.

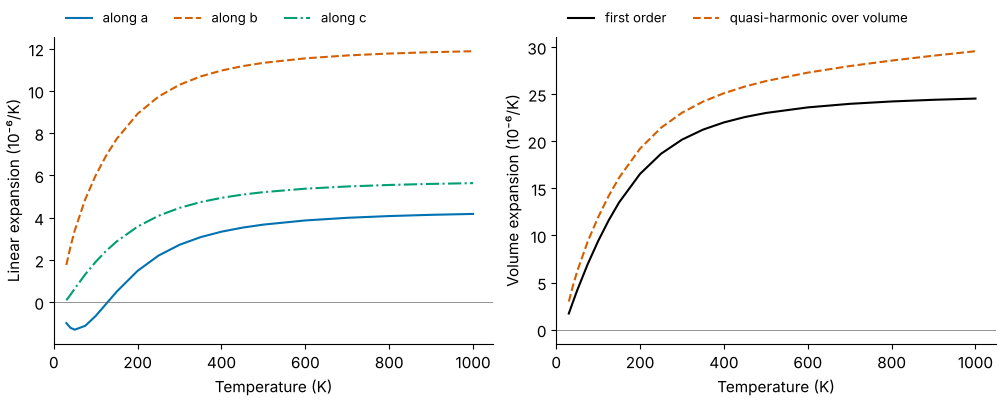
The coefficients of thermal expansion of S49, along the conventional cell's axes to first order (left) and of its volume (right). The quasi-harmonic curve ends where its least free energy leaves the volumes in the fit, or at 1,000 K.

#### The quasi-harmonic approximation over volume

At each of these volumes the cell's shape and the atoms were relaxed in the static potential, and the phonons were calculated again. Energies are in meV per atom, the static one being measured from the static minimum.

| Change (%) | Volume (Å³/atom) | Static energy | Static pressure (GPa) | Lowest mode (THz) | Mean (THz) | Phonons' free energy at 0 K | 300 K | 600 K | 900 K | In the fit |
| --- | --- | --- | --- | --- | --- | --- | --- | --- | --- | --- |
| 0.0 | 14.751 | 0.00 | 0.000 | 0.27 | 10.066 | 62.45 | 27.57 | −68.91 | −202.54 | yes |
| 1.0 | 14.898 | 0.40 | −0.860 | 0.27 | 9.991 | 61.98 | 26.77 | −70.30 | −204.57 | yes |
| 2.0 | 15.046 | 1.56 | −1.657 | 0.27 | 9.921 | 61.55 | 26.03 | −71.58 | −206.42 | yes |
| 3.5 | 15.267 | 4.62 | −2.741 | 0.27 | 9.821 | 60.93 | 24.92 | −73.53 | −209.27 | yes |
| 5.0 | 15.488 | 9.06 | −3.648 | 0.26 | 9.718 | 60.28 | 23.60 | −75.91 | −212.75 | yes |
| 7.0 | 15.783 | 16.71 | −4.603 | 0.25 | 9.608 | 59.60 | 22.18 | −78.47 | −216.53 | yes |
| 9.5 | 16.152 | 28.36 | −5.461 | 0.25 | 9.501 | 58.94 | 20.78 | −81.01 | −220.26 | yes |

The scan's 2 volumes below the static one aren't shown, and the fit uses none of them.

Modes that are imaginary or under 0.1 THz are left out of the sums, and take their entropy with them. So the fit uses the longest run of volumes round the static one in which a real lowest mode keeps a third of its frequency, the share that is left out changes by under 0.05%, the cell relaxed, and the results lie on smooth curves.

The static energy is fitted by a third-order Birch–Murnaghan curve, which gives the calculated pressures within 0.06 GPa, and the phonons' free energy by a parabola, which misses it at 300 K by at most 0.130 meV per atom. Their sum F is least at the equilibrium volume. There B = V·∂²F/∂V², α = (∂s/∂V)/B with s the entropy, and Cp = Cv + T·V·B·α².

| T (K) | Volume (Å³/atom) | B (GPa) | α volume (10⁻⁶/K) | The same to first order | Cp (J/(K mol of atoms)) |
| --- | --- | --- | --- | --- | --- |
| 0 | 14.8416 | 93.4 | 0.0 | 0.0 | 0.000 |
| 50 | 14.8437 | 93.2 | 6.2 | 4.2 | 4.383 |
| 75 | 14.8466 | 93.0 | 9.3 | 7.0 | 6.996 |
| 100 | 14.8504 | 92.8 | 11.9 | 9.4 | 9.290 |
| 125 | 14.8553 | 92.5 | 14.2 | 11.6 | 11.315 |
| 150 | 14.8609 | 92.1 | 16.1 | 13.5 | 13.095 |
| 200 | 14.8742 | 91.4 | 19.2 | 16.5 | 15.990 |
| 250 | 14.8893 | 90.7 | 21.4 | 18.7 | 18.128 |
| 300 | 14.9061 | 89.9 | 23.0 | 20.2 | 19.690 |
| 350 | 14.9236 | 89.1 | 24.2 | 21.2 | 20.839 |
| 400 | 14.9418 | 88.4 | 25.1 | 22.0 | 21.697 |
| 450 | 14.9611 | 87.5 | 25.8 | 22.6 | 22.352 |
| 500 | 14.9807 | 86.7 | 26.4 | 23.0 | 22.861 |
| 600 | 15.0210 | 85.1 | 27.3 | 23.6 | 23.592 |
| 700 | 15.0624 | 83.5 | 28.0 | 24.0 | 24.086 |
| 800 | 15.1051 | 81.8 | 28.6 | 24.2 | 24.443 |
| 900 | 15.1489 | 80.2 | 29.1 | 24.4 | 24.715 |
| 1000 | 15.1934 | 78.6 | 29.6 | 24.5 | 24.932 |

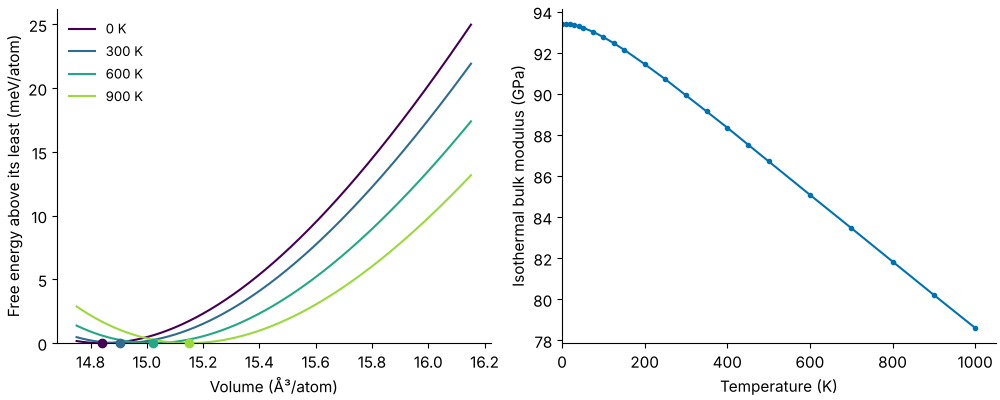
The fitted quasi-harmonic free energy of S49 against volume, each curve measured from its own lowest value, with a dot on each minimum that lies inside the range (left). The bulk modulus is the curvature at the minimum (right). Volumes below the static one aren't shown.

#### Error bars

The first-order calculation was repeated with a supercell of 160 atoms, a mesh of 10×6×4 and strains of ±1.0%. Its lowest mode is 0.26i THz. At 300 K the two runs give the following.

| Run | α along a (10⁻⁶/K) | along b | along c | α volume | γ = αBV/Cv | Static B (GPa) | Cp (J/(K mol of atoms)) | Entropy (J/(K mol of atoms)) |
| --- | --- | --- | --- | --- | --- | --- | --- | --- |
| Main | 2.72 | 10.30 | 4.47 | 20.17 | 0.82 | 89.05 | 19.61 | 22.88 |
| Repeated | 0.79 | 11.04 | 4.90 | 18.79 | 0.76 | 88.49 | 19.60 | 22.95 |

The fit over volume was repeated without an outer volume.

| Fit | B (GPa) | α volume (10⁻⁶/K) |
| --- | --- | --- |
| All volumes | 89.92 | 23.03 |
| Without the largest | 86.16 | 22.00 |

The potential was tested against r²SCAN+rVV10 in a cell of 40 atoms of S49, at rest and with every atom moved at random by about 0.06 Å along each axis, one way and then the opposite way. The part of the forces that changes sign is harmonic, and the part that keeps its sign is anharmonic.

| Part | DFT's rms force (eV/Å) | The potential's over DFT's, by least squares | Rms miss |
| --- | --- | --- | --- |
| Harmonic | 1.1418 | 0.96 | 8% |
| Anharmonic | 0.3471 | 0.96 | 9% |

Scaling each set of constants to match DFT gives a further row. The expansion goes as the cubic constants over the square of the harmonic ones, γ as their plain ratio, B as the harmonic ones, and the entropy as −1.5R times their logarithm.

| Value | Source | Arithmetic | Change |
| --- | --- | --- | --- |
| Volume expansion, first order (10⁻⁶/K) | supercell, mesh and strain | 18.79 − 20.17 | −1.38 |
| Volume expansion, first order (10⁻⁶/K) | the two theories | 23.03 − 20.17 | 2.86 |
| Volume expansion, first order (10⁻⁶/K) | the potential against DFT | 20.17 × (0.96²/0.96 − 1) | −0.81 |
| Volume expansion, quasi-harmonic over volume (10⁻⁶/K) | the two theories | 20.17 − 23.03 | −2.86 |
| Volume expansion, quasi-harmonic over volume (10⁻⁶/K) | the fit's range | 22.00 − 23.03 | −1.03 |
| Volume expansion, quasi-harmonic over volume (10⁻⁶/K) | the potential against DFT | 23.03 × (0.96²/0.96 − 1) | −0.92 |
| Grüneisen parameter, αBV/Cv | supercell, mesh and strain | 0.76 − 0.82 | −0.06 |
| Grüneisen parameter, αBV/Cv | the two theories | 2.86 × 0.0406, which is BV/Cv in 10⁶ K | 0.12 |
| Grüneisen parameter, αBV/Cv | the potential against DFT | 0.82 × (0.96/0.96 − 1) | 0.00 |
| Cp (J/(K mol of atoms)) | supercell, mesh and strain | 19.60 − 19.61 | −0.01 |
| Cp (J/(K mol of atoms)) | the expansion's bar | 2 × 3.28/21.06 × 0.11, which is Cp − Cv; 21.06 is the sum of the principal expansions without their signs | 0.03 |
| Vibrational entropy (J/(K mol of atoms)) | supercell, mesh and strain | 22.95 − 22.88 | 0.07 |
| Vibrational entropy (J/(K mol of atoms)) | the potential against DFT | 1.5R × ln 0.96 | −0.51 |
| Static bulk modulus (GPa) | supercell, mesh and strain | 88.49 − 89.05 | −0.56 |
| Static bulk modulus (GPa) | the potential against DFT | 89.05 × (1/0.96 − 1) | 3.71 |
| Bulk modulus, quasi-harmonic over volume (GPa) | the fit's range | 86.16 − 89.92 | −3.76 |
| Bulk modulus, quasi-harmonic over volume (GPa) | the potential against DFT | 89.92 × (1/0.96 − 1) | 3.75 |

A value's bar is the root of the sum of the squares of its changes, and at least one in the last place that is printed.

### The polymorph's values

| At 300 K | Value | Error bar | The bar covers |
| --- | --- | --- | --- |
| Volume expansion, first order (10⁻⁶/K) | 20.2 | ±3.3 | supercell, mesh and strain; the two theories; the potential against DFT |
| Volume expansion, quasi-harmonic over volume (10⁻⁶/K) | 23.0 | ±3.2 | the two theories; the fit's range; the potential against DFT |
| Grüneisen parameter, αBV/Cv | 0.82 | ±0.13 | supercell, mesh and strain; the two theories; the potential against DFT |
| Cp (J/(K mol of atoms)) | 19.61 | ±0.03 | supercell, mesh and strain; the expansion's bar |
| Vibrational entropy (J/(K mol of atoms)) | 22.88 | ±0.51 | supercell, mesh and strain; the potential against DFT |
| Static bulk modulus (GPa) | 89.1 | ±3.8 | supercell, mesh and strain; the potential against DFT |
| Bulk modulus, quasi-harmonic over volume (GPa) | 89.9 | ±5.3 | the fit's range; the potential against DFT |
| Cp (J/(g K)) | 0.297 | ±0.001 | supercell, mesh and strain; the expansion's bar |
| Debye temperature of the hot limit, from the mean square frequency (K) | 743 | not calculated | nothing |

The linear expansion of S49 at 300 K, to first order and in 10⁻⁶/K, is:

| Run | Along a | Along b | Along c | Least principal value | Middle | Greatest |
| --- | --- | --- | --- | --- | --- | --- |
| Main | 2.7 | 10.3 | 4.5 | −0.4 | 4.1 | 16.5 |
| Repeated with other settings | 0.8 | 11.0 | 4.9 | −0.5 | 3.9 | 15.4 |

No bar covers anharmonicity beyond the quasi-harmonic level or the functional's error. The test against DFT enters only as overall ratios of the forces in a fixed cell, and strains nothing, so the potential's error can be far over these bars, most of all in the bulk modulus. For these phonons DFT's structure of S49 was relaxed afresh in PET-MAD, which changed it by 1.7% in volume and up to 0.55 Å in an atom's place. The phonons are those of the result, which can differ from the search's structure too. No separate long-range electric term is added to the phonons, so the splitting of longitudinal from transverse optical modes is missing at Γ and rough near it. Values above room temperature assume that the phase survives.

The route over volume fits a parabola to the phonons' free energy and entropy. On the same volumes, other polynomials give:

| T (K) | Fit | Volume expansion (10⁻⁶/K) | Bulk modulus (GPa) |
| --- | --- | --- | --- |
| 900 | Parabola, as above | 29.1 | 80.2 |
| 900 | Cubic | 35.9 | 66.9 |
| 900 | Quartic | 34.9 | 66.6 |

So these quasi-harmonic values hang on the fit's order, which no bar covers. The higher orders also follow the noise more, so they don't replace the parabola's.

## Thermal conductivity of the lattice of polymorph S49

The potential here is PET-MAD (pet-mad-s v1.6.0), an open one that learned r²SCAN and covers these elements. It has no spin–orbit coupling, and no bar covers that. Po is given a mass of 208.98, and the heat and damage of radioactive decay are left out.

Phonons carry heat in two ways. Each mode travels as a particle until it is scattered, which gives κ = Σ c·v·v·τ/V from its heat capacity c, group velocity v and lifetime τ. Where branches lie closer together than their widths, heat also passes between them like a wave. That second part, the coherence, comes from the terms of the Green–Kubo formula that join two different branches at one wave vector, each weighted by a Lorentzian of their difference in frequency with the sum of their widths. It is negligible in simple crystals, but its share grows with temperature, and it can dominate in large or soft cells. Both need the modes' widths, and so the cubic part of the energy.

### Polymorph S49

The structure (40 atoms in the primitive cell) is at rest in the potential, and its harmonic constants come from a supercell of 360 atoms.

#### How anharmonic it is

Six supercells were drawn at each temperature from the harmonic phonons' own distribution of displacements, with zero-point motion and without modes under 0.3 THz. The measure is the rms of the force that the harmonic constants miss, over the rms of the whole force. Perturbation theory is taken here to be rough where that passes 0.4.

| T (K) | All atoms | O | Ge | Po |
| --- | --- | --- | --- | --- |
| 100 | 0.192 | 0.179 | 0.213 | 0.203 |
| 300 | 0.257 | 0.244 | 0.271 | 0.276 |
| 600 | 0.327 | 0.312 | 0.347 | 0.337 |

#### Third-order force constants

Each atom of the primitive cell was moved by ±0.03 Å along each axis, together with each atom within 5.37 Å of it, in a supercell of 160 atoms. That took 65,592 supercells. From the force F on a third atom, Φ = −[F(+,+) − F(+,−) − F(−,+) + F(−,−)]/(4h²), where h is the step. The constants were kept for the 40,864 ordered sets of three atoms, the first in the primitive cell, that all lie within that range of one another. They should not depend on the order of the three, and averaging over the orders changed them by 0.35%. They should also sum to zero over any one atom, since moving the whole crystal costs nothing. The cut-off breaks that rule slightly, and restoring it changed them by 1.67%.

#### Widths

A mode decays into two others, or merges with one, at a rate given by the golden rule, and its width is that rate over 2π. The sum runs over a mesh of 120 wave vectors, of which 61 are distinct, with tetrahedra for the conservation of energy. Natural isotopes add a width that doesn't depend on temperature. Widths here are full widths in THz, and a lifetime is τ = 1/(2π × width). These are the optical modes at Γ. The rule fails for a mode that is wider than its frequency, and overstates the isotopes' width in a flat branch. No separate long-range electric term is added to the phonons, so the splitting of longitudinal from transverse optical modes is missing at Γ and rough near it.

| Mode | THz | Width at 100 K | 300 K | 600 K | From isotopes | Lifetime at 300 K (ps) |
| --- | --- | --- | --- | --- | --- | --- |
| 4 | 1.24 | 0.0116 | 0.0422 | 0.0870 | 0.0000 | 3.77 |
| 5 | 1.33 | 0.0055 | 0.0211 | 0.0439 | 0.0000 | 7.55 |
| 6 | 1.43 | 0.0048 | 0.0187 | 0.0391 | 0.0000 | 8.52 |
| 7 | 1.77 | 0.0060 | 0.0237 | 0.0497 | 0.0001 | 6.68 |
| 8 | 1.86 | 0.0076 | 0.0296 | 0.0618 | 0.0000 | 5.37 |
| 9 | 1.95 | 0.0066 | 0.0269 | 0.0566 | 0.0000 | 5.92 |
| 10 | 2.05 | 0.0110 | 0.0399 | 0.0824 | 0.0000 | 3.98 |
| 11 | 2.19 | 0.0082 | 0.0341 | 0.0719 | 0.0001 | 4.66 |
| 12 | 2.33 | 0.0154 | 0.0578 | 0.1196 | 0.0000 | 2.75 |
| 13 | 2.46 | 0.0185 | 0.0747 | 0.1566 | 0.0001 | 2.13 |
| 14 | 2.49 | 0.0095 | 0.0356 | 0.0740 | 0.0002 | 4.45 |
| 15 | 2.55 | 0.0101 | 0.0393 | 0.0820 | 0.0000 | 4.05 |
| 16 | 2.63 | 0.0119 | 0.0502 | 0.1068 | 0.0002 | 3.16 |
| 17 | 2.68 | 0.0159 | 0.0630 | 0.1320 | 0.0001 | 2.52 |
| 18 | 2.72 | 0.0090 | 0.0365 | 0.0774 | 0.0001 | 4.35 |
| 19 | 2.96 | 0.0223 | 0.0850 | 0.1768 | 0.0005 | 1.86 |
| 20 | 2.98 | 0.0156 | 0.0602 | 0.1256 | 0.0002 | 2.63 |
| 21 | 3.04 | 0.0268 | 0.0983 | 0.2035 | 0.0001 | 1.62 |
| 22 | 3.20 | 0.0167 | 0.0650 | 0.1365 | 0.0001 | 2.45 |
| 23 | 3.24 | 0.0251 | 0.0942 | 0.1954 | 0.0003 | 1.69 |
| 24 | 3.41 | 0.0251 | 0.0958 | 0.2003 | 0.0002 | 1.66 |
| 25 | 3.47 | 0.0171 | 0.0589 | 0.1213 | 0.0002 | 2.70 |
| 26 | 3.63 | 0.0286 | 0.1052 | 0.2190 | 0.0002 | 1.51 |
| 27 | 3.70 | 0.0188 | 0.0677 | 0.1402 | 0.0001 | 2.35 |
| 28 | 3.80 | 0.0195 | 0.0700 | 0.1454 | 0.0001 | 2.27 |
| 29 | 3.96 | 0.0235 | 0.0784 | 0.1611 | 0.0001 | 2.03 |
| 30 | 4.02 | 0.0244 | 0.0897 | 0.1870 | 0.0002 | 1.77 |
| 31 | 4.33 | 0.0439 | 0.1476 | 0.3032 | 0.0012 | 1.07 |
| 32 | 4.51 | 0.0219 | 0.0757 | 0.1575 | 0.0002 | 2.10 |
| 33 | 4.64 | 0.0285 | 0.0964 | 0.1992 | 0.0002 | 1.65 |
| 34 | 4.84 | 0.0412 | 0.1317 | 0.2690 | 0.0002 | 1.21 |
| 35 | 5.05 | 0.0544 | 0.2129 | 0.4487 | 0.0010 | 0.744 |
| 36 | 5.16 | 0.0348 | 0.1357 | 0.2882 | 0.0010 | 1.16 |
| 37 | 5.46 | 0.0469 | 0.1813 | 0.3833 | 0.0085 | 0.839 |
| 38 | 5.49 | 0.0337 | 0.1423 | 0.3060 | 0.0136 | 1.02 |
| 39 | 5.66 | 0.0396 | 0.1806 | 0.3957 | 0.0163 | 0.808 |
| 40 | 5.72 | 0.0320 | 0.1422 | 0.3123 | 0.0162 | 1.00 |
| 41 | 5.91 | 0.0326 | 0.1347 | 0.2921 | 0.0060 | 1.13 |
| 42 | 6.04 | 0.0362 | 0.1436 | 0.3067 | 0.0037 | 1.08 |
| 43 | 6.16 | 0.0561 | 0.1991 | 0.4173 | 0.0063 | 0.775 |
| 44 | 6.32 | 0.0332 | 0.1346 | 0.2894 | 0.0009 | 1.17 |
| 45 | 6.61 | 0.0321 | 0.1316 | 0.2933 | 0.0097 | 1.13 |
| 46 | 6.82 | 0.0518 | 0.1980 | 0.4187 | 0.0030 | 0.792 |
| 47 | 7.00 | 0.0323 | 0.1265 | 0.2699 | 0.0013 | 1.25 |
| 48 | 7.03 | 0.0350 | 0.1308 | 0.2773 | 0.0021 | 1.20 |
| 49 | 7.16 | 0.0527 | 0.1948 | 0.4126 | 0.0023 | 0.808 |
| 50 | 7.28 | 0.0498 | 0.1756 | 0.3698 | 0.0110 | 0.853 |
| 51 | 7.39 | 0.0301 | 0.1332 | 0.2949 | 0.0028 | 1.17 |
| 52 | 7.41 | 0.0401 | 0.1550 | 0.3303 | 0.0025 | 1.01 |
| 53 | 7.57 | 0.0389 | 0.1626 | 0.3478 | 0.0026 | 0.963 |
| 54 | 7.73 | 0.0770 | 0.2495 | 0.5155 | 0.0031 | 0.630 |
| 55 | 7.89 | 0.0439 | 0.1765 | 0.3815 | 0.0037 | 0.883 |
| 56 | 8.15 | 0.0750 | 0.2443 | 0.5048 | 0.0013 | 0.648 |
| 57 | 8.17 | 0.0542 | 0.1971 | 0.4171 | 0.0020 | 0.799 |
| 58 | 8.34 | 0.0647 | 0.2297 | 0.4831 | 0.0029 | 0.684 |
| 59 | 8.44 | 0.0638 | 0.2225 | 0.4655 | 0.0013 | 0.711 |
| 60 | 8.65 | 0.0670 | 0.2427 | 0.5091 | 0.0015 | 0.652 |
| 61 | 8.68 | 0.0683 | 0.2450 | 0.5154 | 0.0042 | 0.639 |
| 62 | 9.01 | 0.0765 | 0.2635 | 0.5503 | 0.0172 | 0.567 |
| 63 | 9.21 | 0.0622 | 0.2068 | 0.4304 | 0.0009 | 0.766 |
| 64 | 9.29 | 0.0764 | 0.2688 | 0.5627 | 0.0040 | 0.583 |
| 65 | 9.36 | 0.0941 | 0.3150 | 0.6547 | 0.0025 | 0.501 |
| 66 | 9.75 | 0.0927 | 0.3205 | 0.6673 | 0.0025 | 0.493 |
| 67 | 10.03 | 0.0795 | 0.2551 | 0.5260 | 0.0067 | 0.608 |
| 68 | 10.06 | 0.0810 | 0.2780 | 0.5818 | 0.0012 | 0.570 |
| 69 | 10.37 | 0.0874 | 0.2854 | 0.5937 | 0.0049 | 0.548 |
| 70 | 10.66 | 0.1342 | 0.4003 | 0.8250 | 0.0022 | 0.395 |
| 71 | 10.98 | 0.1301 | 0.3955 | 0.8144 | 0.0066 | 0.396 |
| 72 | 11.05 | 0.0972 | 0.2917 | 0.5985 | 0.0041 | 0.538 |
| 73 | 11.17 | 0.0839 | 0.2780 | 0.5819 | 0.0047 | 0.563 |
| 74 | 11.34 | 0.1565 | 0.4548 | 0.9328 | 0.0022 | 0.348 |
| 75 | 11.46 | 0.1695 | 0.4837 | 0.9894 | 0.0027 | 0.327 |
| 76 | 11.85 | 0.1313 | 0.3983 | 0.8214 | 0.0020 | 0.398 |
| 77 | 11.94 | 0.1484 | 0.4415 | 0.9058 | 0.0060 | 0.356 |
| 78 | 12.28 | 0.1105 | 0.3210 | 0.6542 | 0.0043 | 0.489 |
| 79 | 12.47 | 0.1848 | 0.4905 | 0.9841 | 0.0045 | 0.322 |
| 80 | 12.59 | 0.1206 | 0.3550 | 0.7286 | 0.0014 | 0.447 |
| 81 | 12.90 | 0.1381 | 0.3801 | 0.7702 | 0.0046 | 0.414 |
| 82 | 12.95 | 0.1547 | 0.4012 | 0.8017 | 0.0042 | 0.393 |
| 83 | 13.09 | 0.1639 | 0.4418 | 0.8996 | 0.0076 | 0.354 |
| 84 | 13.25 | 0.1655 | 0.4442 | 0.8944 | 0.0022 | 0.356 |
| 85 | 13.55 | 0.1820 | 0.4819 | 0.9684 | 0.0037 | 0.328 |
| 86 | 13.89 | 0.1909 | 0.5148 | 1.0369 | 0.0041 | 0.307 |
| 87 | 13.95 | 0.1814 | 0.4701 | 0.9372 | 0.0020 | 0.337 |
| 88 | 14.38 | 0.1862 | 0.4666 | 0.9302 | 0.0128 | 0.332 |
| 89 | 14.47 | 0.1795 | 0.4358 | 0.8608 | 0.0029 | 0.363 |
| 90 | 14.81 | 0.1654 | 0.4013 | 0.7935 | 0.0019 | 0.395 |
| 91 | 15.05 | 0.1818 | 0.4460 | 0.8932 | 0.0031 | 0.354 |
| 92 | 15.31 | 0.1819 | 0.4293 | 0.8443 | 0.0060 | 0.366 |
| 93 | 15.50 | 0.1721 | 0.4282 | 0.8520 | 0.0044 | 0.368 |
| 94 | 15.61 | 0.1684 | 0.4006 | 0.7896 | 0.0011 | 0.396 |
| 95 | 15.91 | 0.1905 | 0.4366 | 0.8535 | 0.0063 | 0.359 |
| 96 | 16.03 | 0.2127 | 0.4896 | 0.9563 | 0.0082 | 0.320 |
| 97 | 16.44 | 0.1736 | 0.3847 | 0.7448 | 0.0044 | 0.409 |
| 98 | 16.56 | 0.1815 | 0.4099 | 0.7994 | 0.0036 | 0.385 |
| 99 | 16.72 | 0.2121 | 0.4724 | 0.9134 | 0.0039 | 0.334 |
| 100 | 16.76 | 0.2036 | 0.4281 | 0.8167 | 0.0018 | 0.370 |
| 101 | 17.56 | 0.1819 | 0.3928 | 0.7541 | 0.0009 | 0.404 |
| 102 | 18.05 | 0.1895 | 0.3683 | 0.6891 | 0.0126 | 0.418 |
| 103 | 18.64 | 0.3238 | 0.5871 | 1.0799 | 0.0077 | 0.268 |
| 104 | 18.85 | 0.2141 | 0.4265 | 0.8046 | 0.0043 | 0.369 |
| 105 | 19.14 | 0.2320 | 0.4126 | 0.7547 | 0.0182 | 0.369 |
| 106 | 19.30 | 0.2607 | 0.4501 | 0.8166 | 0.0061 | 0.349 |
| 107 | 19.43 | 0.2196 | 0.3910 | 0.7142 | 0.0076 | 0.399 |
| 108 | 19.57 | 0.3080 | 0.5425 | 0.9906 | 0.0166 | 0.285 |
| 109 | 19.81 | 0.2411 | 0.4356 | 0.7999 | 0.0076 | 0.359 |
| 110 | 20.31 | 0.2139 | 0.3613 | 0.6507 | 0.0415 | 0.395 |
| 111 | 20.55 | 0.2269 | 0.3911 | 0.7076 | 0.0000 | 0.407 |
| 112 | 20.67 | 0.2287 | 0.3832 | 0.6878 | 0.0000 | 0.415 |
| 113 | 20.94 | 0.2162 | 0.3559 | 0.6360 | 0.0609 | 0.382 |
| 114 | 21.36 | 0.1755 | 0.3013 | 0.5449 | 0.0186 | 0.498 |
| 115 | 21.64 | 0.2956 | 0.4819 | 0.8564 | 0.0239 | 0.315 |
| 116 | 21.95 | 0.3128 | 0.5045 | 0.8928 | 0.0146 | 0.307 |
| 117 | 22.27 | 0.1942 | 0.3256 | 0.5875 | 0.0075 | 0.478 |
| 118 | 22.91 | 0.2255 | 0.3703 | 0.6564 | 0.0540 | 0.375 |
| 119 | 26.74 | 0.1183 | 0.1915 | 0.3374 | 0.0658 | 0.619 |
| 120 | 28.10 | 0.1704 | 0.2394 | 0.3988 | 0.3546 | 0.268 |

Over the whole mesh at 300 K, with the branches numbered by frequency and the means weighted by heat capacity:

| Branch | Mean THz | Heat capacity (kJ/(m³ K)) | Mean speed (km/s) | Mean width (THz) | Particle conductivity (mW/(m K)) |
| --- | --- | --- | --- | --- | --- |
| 1 | 1.06 | 23.1 | 1.123 | 0.0222 | 186.9 |
| 2 | 1.21 | 23.1 | 1.053 | 0.0232 | 162.1 |
| 3 | 1.37 | 23.1 | 0.785 | 0.0282 | 102.2 |
| 4 | 1.49 | 23.3 | 0.634 | 0.0251 | 39.8 |
| 5 | 1.60 | 23.3 | 0.735 | 0.0245 | 64.9 |
| 6 | 1.74 | 23.2 | 0.564 | 0.0317 | 17.1 |
| 7 | 1.85 | 23.2 | 0.464 | 0.0323 | 11.9 |
| 8 | 1.98 | 23.2 | 0.412 | 0.0346 | 8.6 |
| 9 | 2.06 | 23.2 | 0.446 | 0.0369 | 10.4 |
| 10 | 2.16 | 23.2 | 0.431 | 0.0359 | 8.2 |
| 11 | 2.25 | 23.1 | 0.424 | 0.0386 | 7.4 |
| 12 | 2.34 | 23.1 | 0.409 | 0.0426 | 6.4 |
| 13 | 2.42 | 23.1 | 0.428 | 0.0441 | 6.4 |
| 14 | 2.52 | 23.1 | 0.479 | 0.0483 | 6.9 |
| 15 | 2.62 | 23.1 | 0.420 | 0.0570 | 4.9 |
| 16 | 2.72 | 23.0 | 0.376 | 0.0566 | 4.1 |
| 17 | 2.80 | 23.0 | 0.319 | 0.0581 | 2.8 |
| 18 | 2.88 | 23.0 | 0.342 | 0.0604 | 3.1 |
| 19 | 2.96 | 23.0 | 0.338 | 0.0596 | 3.2 |
| 20 | 3.07 | 22.9 | 0.433 | 0.0709 | 4.1 |
| 21 | 3.19 | 22.9 | 0.520 | 0.0737 | 5.3 |
| 22 | 3.31 | 22.9 | 0.460 | 0.0736 | 4.3 |
| 23 | 3.42 | 22.8 | 0.523 | 0.0765 | 5.6 |
| 24 | 3.52 | 22.8 | 0.416 | 0.0758 | 4.0 |
| 25 | 3.64 | 22.7 | 0.524 | 0.0783 | 5.4 |
| 26 | 3.76 | 22.7 | 0.445 | 0.0789 | 4.2 |
| 27 | 3.88 | 22.7 | 0.570 | 0.0861 | 6.4 |
| 28 | 4.00 | 22.6 | 0.588 | 0.0935 | 7.2 |
| 29 | 4.14 | 22.6 | 0.465 | 0.1029 | 3.7 |
| 30 | 4.28 | 22.5 | 0.650 | 0.1153 | 6.3 |
| 31 | 4.43 | 22.4 | 0.428 | 0.1149 | 4.0 |
| 32 | 4.58 | 22.4 | 0.422 | 0.1042 | 2.6 |
| 33 | 4.72 | 22.3 | 0.607 | 0.0957 | 9.6 |
| 34 | 4.92 | 22.2 | 0.803 | 0.1304 | 11.8 |
| 35 | 5.06 | 22.2 | 0.432 | 0.1584 | 2.0 |
| 36 | 5.23 | 22.1 | 0.504 | 0.1536 | 2.7 |
| 37 | 5.38 | 22.0 | 0.548 | 0.1687 | 3.5 |
| 38 | 5.51 | 21.9 | 0.541 | 0.1582 | 4.4 |
| 39 | 5.65 | 21.9 | 0.546 | 0.1715 | 3.2 |
| 40 | 5.76 | 21.8 | 0.570 | 0.1595 | 4.5 |
| 41 | 5.87 | 21.8 | 0.660 | 0.1600 | 5.4 |
| 42 | 6.02 | 21.7 | 0.474 | 0.1703 | 2.1 |
| 43 | 6.16 | 21.6 | 0.578 | 0.1782 | 2.7 |
| 44 | 6.25 | 21.5 | 0.613 | 0.1731 | 3.1 |
| 45 | 6.47 | 21.4 | 0.649 | 0.1730 | 3.4 |
| 46 | 6.70 | 21.3 | 0.429 | 0.1857 | 1.4 |
| 47 | 6.85 | 21.2 | 0.433 | 0.1687 | 1.5 |
| 48 | 6.96 | 21.1 | 0.403 | 0.1704 | 1.4 |
| 49 | 7.10 | 21.0 | 0.490 | 0.1731 | 2.0 |
| 50 | 7.22 | 21.0 | 0.455 | 0.1574 | 2.0 |
| 51 | 7.34 | 20.9 | 0.427 | 0.1707 | 1.4 |
| 52 | 7.44 | 20.8 | 0.491 | 0.1786 | 1.9 |
| 53 | 7.59 | 20.7 | 0.488 | 0.1811 | 1.8 |
| 54 | 7.75 | 20.6 | 0.424 | 0.2186 | 1.1 |
| 55 | 7.86 | 20.5 | 0.374 | 0.1943 | 1.1 |
| 56 | 8.02 | 20.4 | 0.520 | 0.2018 | 1.9 |
| 57 | 8.14 | 20.4 | 0.501 | 0.2182 | 1.6 |
| 58 | 8.28 | 20.3 | 0.377 | 0.2240 | 0.8 |
| 59 | 8.44 | 20.1 | 0.550 | 0.2208 | 1.8 |
| 60 | 8.60 | 20.0 | 0.623 | 0.2313 | 2.9 |
| 61 | 8.72 | 19.9 | 0.829 | 0.2273 | 4.1 |
| 62 | 8.92 | 19.8 | 0.487 | 0.2383 | 1.4 |
| 63 | 9.04 | 19.7 | 0.464 | 0.2416 | 1.1 |
| 64 | 9.19 | 19.6 | 0.555 | 0.2580 | 1.7 |
| 65 | 9.36 | 19.5 | 0.613 | 0.2631 | 2.3 |
| 66 | 9.56 | 19.3 | 0.901 | 0.2740 | 4.2 |
| 67 | 9.91 | 19.1 | 0.922 | 0.2587 | 5.0 |
| 68 | 10.33 | 18.7 | 0.762 | 0.3176 | 2.3 |
| 69 | 10.62 | 18.5 | 0.672 | 0.3393 | 1.7 |
| 70 | 10.84 | 18.3 | 0.734 | 0.3334 | 2.0 |
| 71 | 11.07 | 18.1 | 0.579 | 0.3576 | 1.2 |
| 72 | 11.24 | 18.0 | 0.595 | 0.3892 | 1.1 |
| 73 | 11.39 | 17.9 | 0.609 | 0.3773 | 1.1 |
| 74 | 11.57 | 17.7 | 0.530 | 0.3795 | 0.8 |
| 75 | 11.76 | 17.6 | 0.552 | 0.3944 | 0.8 |
| 76 | 11.92 | 17.4 | 0.341 | 0.3917 | 0.3 |
| 77 | 12.09 | 17.3 | 0.569 | 0.4322 | 0.9 |
| 78 | 12.31 | 17.1 | 0.504 | 0.4264 | 0.7 |
| 79 | 12.57 | 16.9 | 0.521 | 0.4346 | 0.6 |
| 80 | 12.75 | 16.7 | 0.398 | 0.4157 | 0.4 |
| 81 | 12.93 | 16.6 | 0.510 | 0.4346 | 0.7 |
| 82 | 13.10 | 16.4 | 0.508 | 0.4258 | 0.6 |
| 83 | 13.25 | 16.3 | 0.643 | 0.4445 | 1.0 |
| 84 | 13.44 | 16.1 | 0.579 | 0.4417 | 0.8 |
| 85 | 13.66 | 16.0 | 1.016 | 0.4639 | 2.8 |
| 86 | 13.91 | 15.7 | 0.846 | 0.4855 | 1.8 |
| 87 | 14.11 | 15.6 | 0.948 | 0.4701 | 2.4 |
| 88 | 14.35 | 15.4 | 0.524 | 0.4694 | 0.7 |
| 89 | 14.57 | 15.2 | 0.684 | 0.4456 | 1.0 |
| 90 | 14.99 | 14.8 | 0.620 | 0.4474 | 1.0 |
| 91 | 15.22 | 14.6 | 0.769 | 0.4648 | 1.3 |
| 92 | 15.39 | 14.5 | 0.691 | 0.4562 | 1.0 |
| 93 | 15.59 | 14.3 | 1.011 | 0.4592 | 2.2 |
| 94 | 15.80 | 14.1 | 0.624 | 0.4474 | 0.8 |
| 95 | 15.99 | 13.9 | 0.563 | 0.4444 | 0.7 |
| 96 | 16.14 | 13.8 | 0.614 | 0.4496 | 0.8 |
| 97 | 16.38 | 13.6 | 0.627 | 0.4456 | 0.9 |
| 98 | 16.56 | 13.4 | 0.578 | 0.4377 | 0.7 |
| 99 | 16.85 | 13.2 | 0.730 | 0.4400 | 1.1 |
| 100 | 17.08 | 13.0 | 0.688 | 0.4336 | 0.9 |
| 101 | 17.37 | 12.8 | 0.695 | 0.4277 | 1.0 |
| 102 | 17.96 | 12.3 | 0.569 | 0.3998 | 0.7 |
| 103 | 18.40 | 11.9 | 0.655 | 0.5051 | 0.7 |
| 104 | 18.62 | 11.7 | 0.771 | 0.4661 | 0.9 |
| 105 | 19.11 | 11.3 | 0.257 | 0.4260 | 0.1 |
| 106 | 19.22 | 11.2 | 0.250 | 0.3924 | 0.1 |
| 107 | 19.37 | 11.1 | 0.308 | 0.4210 | 0.2 |
| 108 | 19.55 | 11.0 | 0.296 | 0.4384 | 0.2 |
| 109 | 19.75 | 10.8 | 0.260 | 0.4864 | 0.1 |
| 110 | 20.17 | 10.5 | 0.304 | 0.3781 | 0.2 |
| 111 | 20.61 | 10.1 | 0.111 | 0.4741 | 0.0 |
| 112 | 20.71 | 10.1 | 0.162 | 0.4581 | 0.0 |
| 113 | 20.93 | 9.9 | 0.243 | 0.3606 | 0.1 |
| 114 | 21.22 | 9.7 | 0.342 | 0.3372 | 0.3 |
| 115 | 21.59 | 9.4 | 0.413 | 0.4638 | 0.2 |
| 116 | 21.83 | 9.2 | 0.366 | 0.5168 | 0.1 |
| 117 | 22.58 | 8.7 | 0.458 | 0.3920 | 0.5 |
| 118 | 23.00 | 8.4 | 0.372 | 0.3761 | 0.2 |
| 119 | 26.78 | 6.1 | 0.168 | 0.5033 | 0.0 |
| 120 | 28.13 | 5.4 | 0.176 | 0.5166 | 0.0 |

The heat capacity comes to 2.19 MJ/(m³ K), and the last column to 0.866 W/(m K). The mean mode moves at 0.54 km/s and has a width of 0.22 THz, against a mean spacing between branches of 28.18/120 = 0.23 THz. Weighted by the particle conductivity, the median speed is 1.72 km/s, the median lifetime 8.9 ps and the median mean free path 14 nm.

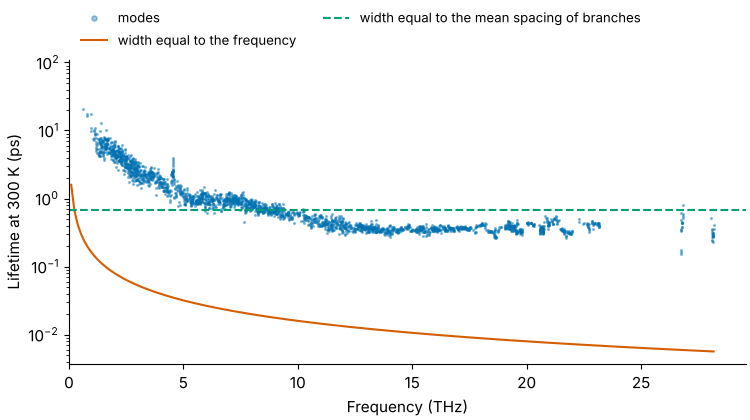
The lifetimes at 300 K of 2,500 modes of S49, picked at random from the mesh's distinct wave vectors. Modes below the dashed line overlap their neighbours, as do some above it where branches crowd. Below the solid line a mode would hardly oscillate, and none of those drawn lies there.

#### The conductivity

Conductivities are in W/(m K). x, y and z are the Cartesian axes in which the conventional cell's unit vectors are a = (1.000, −0.001, −0.003), b = (−0.007, 1.000, 0.012), c = (−0.173, −0.238, 0.956).

| T (K) | xx | yy | zz | yz | xz | xy | Mean as particles | Mean between branches | Mean in total | Width ÷ frequency, capped at 100%, mean by heat capacity |
| --- | --- | --- | --- | --- | --- | --- | --- | --- | --- | --- |
| 50 | 7.686 | 6.694 | 5.378 | −0.420 | −0.505 | 0.666 | 6.568 | 0.018 | 6.586 | 0.2% |
| 100 | 3.489 | 2.951 | 2.166 | −0.165 | −0.176 | 0.254 | 2.767 | 0.102 | 2.869 | 0.6% |
| 150 | 2.425 | 2.051 | 1.485 | −0.114 | −0.096 | 0.158 | 1.774 | 0.213 | 1.987 | 1.1% |
| 200 | 1.957 | 1.668 | 1.246 | −0.099 | −0.061 | 0.119 | 1.311 | 0.313 | 1.624 | 1.6% |
| 300 | 1.538 | 1.336 | 1.075 | −0.090 | −0.031 | 0.086 | 0.866 | 0.450 | 1.316 | 2.5% |
| 400 | 1.342 | 1.188 | 1.005 | −0.087 | −0.019 | 0.073 | 0.648 | 0.530 | 1.178 | 3.4% |
| 500 | 1.225 | 1.103 | 0.964 | −0.085 | −0.012 | 0.066 | 0.518 | 0.580 | 1.098 | 4.2% |
| 600 | 1.147 | 1.047 | 0.937 | −0.083 | −0.009 | 0.062 | 0.432 | 0.612 | 1.044 | 5.1% |
| 750 | 1.068 | 0.992 | 0.910 | −0.080 | −0.006 | 0.058 | 0.345 | 0.645 | 0.990 | 6.4% |
| 900 | 1.014 | 0.955 | 0.891 | −0.078 | −0.005 | 0.055 | 0.288 | 0.666 | 0.953 | 7.6% |

At 300 K the principal values are 1.05, 1.32 and 1.58, and the terms between branches give 34% of the mean. From 300 to 600 K the mean goes as T to the power −0.33, where particles with a classical heat capacity would give −1. The value at 50 K hangs on few modes, and is the least sure.

With the heat capacity C, the mean conductivity gives the diffusivity κ/C, which sets how fast a change of temperature spreads, and the effusivity √(κC), which sets how much heat a surface takes up.

| T (K) | κ (W/(m K)) | C (MJ/(m³ K)) | Diffusivity (mm²/s) | Effusivity (W √s/(m² K)) |
| --- | --- | --- | --- | --- |
| 100 | 2.87 | 1.04 | 2.76 | 1730 |
| 300 | 1.32 | 2.19 | 0.600 | 1700 |
| 600 | 1.04 | 2.61 | 0.400 | 1650 |

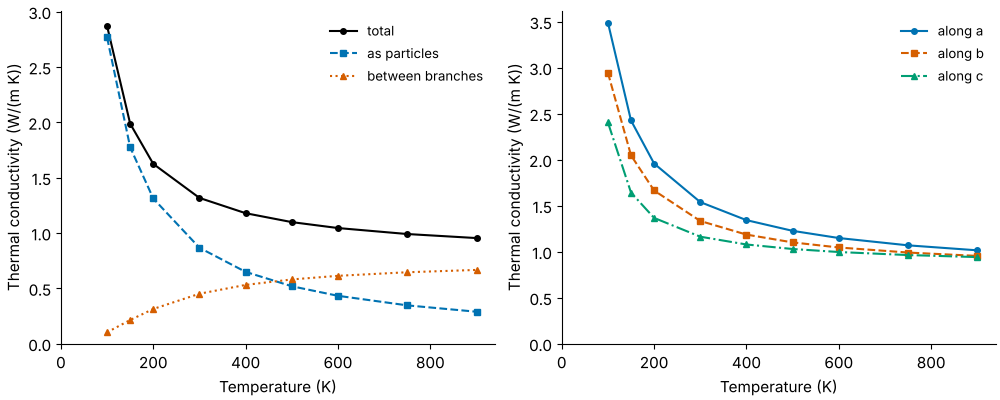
The lattice's thermal conductivity of S49, from the first run (on a mesh, with Lorentzian lines), as the mean over directions with its two parts (left), and in total along the conventional cell's axes (right).

#### Which phonons carry it

| Frequency (THz) | Particle conductivity at 300 K (mW/(m K)) |
| --- | --- |
| 0.00 to 1.41 | 508.7 |
| 1.41 to 2.82 | 142.2 |
| 2.82 to 4.23 | 58.6 |
| 4.23 to 5.64 | 45.5 |
| 5.64 to 7.05 | 28.7 |
| 7.05 to 8.46 | 16.0 |
| 8.46 to 9.87 | 21.5 |
| 9.87 to 11.28 | 10.1 |
| 11.28 to 12.68 | 5.3 |
| 12.68 to 14.09 | 8.8 |
| 14.09 to 15.50 | 6.8 |
| 15.50 to 16.91 | 6.8 |
| 16.91 to 18.32 | 3.1 |
| 18.32 to 19.73 | 1.8 |
| 19.73 to 21.14 | 0.4 |
| 21.14 to 22.55 | 1.0 |
| 22.55 to 23.96 | 0.3 |
| 23.96 to 25.37 | 0.0 |
| 25.37 to 26.78 | 0.0 |
| 26.78 to 28.19 | 0.0 |

| Mean free path up to (nm) | Share of the particle conductivity |
| --- | --- |
| 0.24 | 1.3% |
| 0.48 | 5.5% |
| 0.96 | 12.4% |
| 1.9 | 22.9% |
| 3.9 | 34.1% |
| 7.7 | 40.2% |
| 15 | 51.6% |
| 31 | 67.8% |
| 62 | 93.2% |

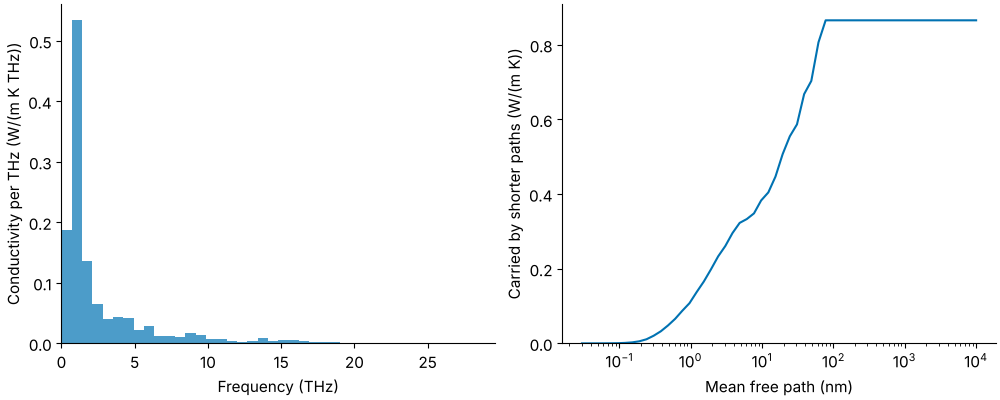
Which phonons of S49 carry the particle part of the conductivity at 300 K, by frequency (left) and accumulated over mean free path (right). Half of it comes from under 1.2 THz, and half from paths shorter than 14 nm.

Walls a distance L apart add a rate of about v/L to each mode. This is the mean conductivity with them, taking the terms between branches as unchanged, beside that of an isotopically pure crystal.

| T (K) | Large crystal | L = 10 nm | L = 30 nm | L = 100 nm | L = 1,000 nm | No isotopes |
| --- | --- | --- | --- | --- | --- | --- |
| 100 | 2.87 | 0.777 | 1.23 | 1.81 | 2.65 | 2.89 |
| 300 | 1.32 | 0.883 | 1.04 | 1.18 | 1.30 | 1.32 |
| 600 | 1.04 | 0.883 | 0.954 | 1.01 | 1.04 | 1.04 |

#### Convergence

At 300 K, as means over directions in W/(m K):

| Run | Wave vectors | Range of the constants (Å) | As particles | Between branches | Total |
| --- | --- | --- | --- | --- | --- |
| Main | 120 | 5.37 | 0.866 | 0.450 | 1.316 |
| Coarser mesh | 48 | 5.37 | 0.641 | 0.472 | 1.113 |
| Coarser mesh and shorter range | 48 | 4.41 | 0.670 | 0.470 | 1.141 |

The bar below also uses the test against r²SCAN+rVV10 that was made for the thermal expansion, in which the potential's harmonic forces were 0.96 times DFT's, and its anharmonic ones 0.96 times.

The runs' differences give an error bar on the mean at 300 K. Where the finer mesh gives more, what a mesh misses is taken to go as its spacing. The particle part goes as the harmonic constants to the power 3.5, over the square of the cubic ones, and the coherence roughly as the root of the harmonic ones. Scaling each set to match DFT's forces gives the last two rows.

| Source | Arithmetic | Change (W/(m K)) |
| --- | --- | --- |
| Mesh, carried on to an endless one | (1.316 − 1.113)/(∛(120/48) − 1) | 0.568 |
| Range of the constants | 1.141 − 1.113 | 0.028 |
| The potential against DFT, in the particle part | 0.866 × (0.96²/0.96^3.5 − 1) | 0.055 |
| The potential against DFT, in the coherence | 0.450 × (1/√0.96 − 1) | 0.009 |

The root of the sum of their squares is 0.571 W/(m K).

A finite mesh misses the longest sound waves, and relaxation times treat collisions that keep the crystal momentum as if they resisted the flow. Both tend to make the value too low, and leaving out four-phonon scattering and defects makes it too high.

### The polymorph's values

At 300 K the mean is 1.3 ± 0.6 W/(m K). That bar is the mean's alone, and covers the mesh and the range of the third-order constants, and the potential's difference from DFT. It doesn't cover the harmonic supercell's size, four-phonon scattering, the shift of frequencies with temperature or defects, which may matter more.

At 300 K S49 conducts 1.54, 1.33 and 1.16 W/(m K) along its conventional axes a, b and c. Half of its particle part comes from mean free paths under 14 nm, and grains of 30 nm would bring the mean down to 1.04 W/(m K).

In S49 a coarser mesh changes the value at 300 K by −15%, so it isn't converged to better than that. For these phonons DFT's structure of S49 was relaxed afresh in PET-MAD, which changed it by 1.7% in volume and up to 0.55 Å in an atom's place. The phonons are those of the result, which can differ from the search's structure too. No separate long-range electric term is added to the phonons, so the splitting of longitudinal from transverse optical modes is missing at Γ and rough near it. The values are for a perfect crystal, and assume that the phase survives at each temperature.

The mesh misses the longest sound waves, which its part of the bar doesn't cover. In other structures that left the conductivity too low as a rule, most of all when cold.

## Powder patterns and thermal motion of polymorph S49

DFT here is VASP in r²SCAN+rVV10.

The potential here is PET-MAD (pet-mad-s v1.6.0), an open one that learned r²SCAN and covers these elements. It has no spin–orbit coupling, and no bar covers that. Po is given a mass of 208.98, and the heat and damage of radioactive decay are left out.

A powder pattern is how a laboratory would recognise the phase. The lines' places follow from the cell by Bragg's law, λ = 2d sin θ, and their strengths from the structure factor F = Σ f·exp(−2π² g·U·g)·exp(2πi g·r), summed over the atoms. Here g is the reciprocal vector of length 1/d, r an atom's place, U its tensor of mean square displacements, and f its scattering strength. For X-rays f starts at the atomic number and falls with sin θ/λ, and for neutrons it's a fixed length, which doesn't grow with the atomic number. Both come from standard tables for neutral, natural atoms. The wavelength is set to λ = 1.5406 Å (copper Kα₁) throughout.

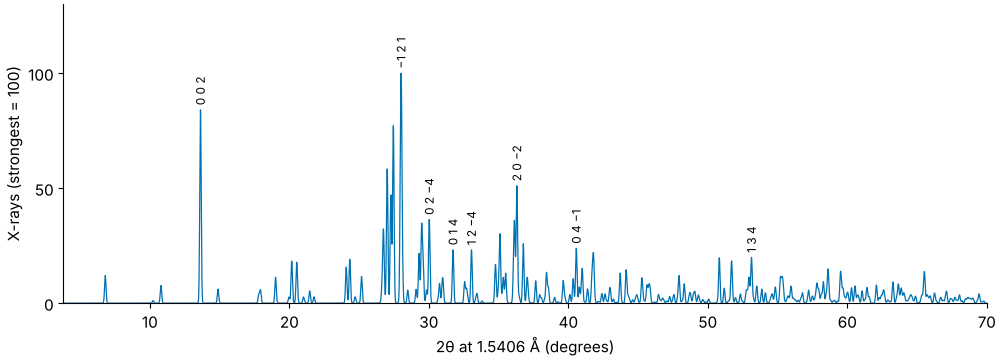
The calculated powder pattern of S49, for X-rays. Lines are given a full width of 0.12°, and some strong peaks are labelled, in the conventional cell of S49, by the reflection that adds the most at their top.

### Polymorph S49

DFT's static cell, in P1, has a = 5.045, b = 8.882 and c = 13.567 Å, with α = 104.3°, β = 99.6° and γ = 90.4°. The thermal strain comes from PET-MAD's phonons in twelve strained cells. To first order it is the elastic compliance times Σ E·γ/V, where E is a mode's energy with its zero-point part, γ its Grüneisen tensor and V the volume. At 300 K that gives 0.19%, 0.43% and 0.22% along a, b and c. The cell then has a = 5.055, b = 8.919 and c = 13.597 Å, with α = 104.1°, β = 99.6° and γ = 90.3°, which is 0.9% larger in volume. The fractional coordinates are left as DFT's.

#### Thermal motion

An atom of mass m has U = Σ E·e·e*/(m·ω²), averaged over the mesh's wave vectors and summed over the branches, where E is a mode's energy with its zero-point part and e the atom's part of its eigenvector. These come from PET-MAD's harmonic phonons, on a mesh of 12×8×4. A finite mesh misses a little of the longest waves' motion. At 300 K the distinct sites have the following, in Å², with B = 8π²U for the mean.

| Element and Wyckoff letter | x | y | z | Least U | Middle | Greatest | Mean U | B |
| --- | --- | --- | --- | --- | --- | --- | --- | --- |
| O a | 0.4086 | 0.8711 | 0.9317 | 0.0056 | 0.0078 | 0.0333 | 0.0155 | 1.23 |
| O a | 0.4624 | 0.1076 | 0.8525 | 0.0057 | 0.0074 | 0.0172 | 0.0101 | 0.80 |
| O a | 0.1653 | 0.0209 | 0.1718 | 0.0050 | 0.0056 | 0.0119 | 0.0075 | 0.59 |
| O a | 0.0841 | 0.8901 | 0.3422 | 0.0050 | 0.0060 | 0.0105 | 0.0072 | 0.57 |
| O a | 0.4910 | 0.0811 | 0.3307 | 0.0050 | 0.0055 | 0.0084 | 0.0063 | 0.50 |
| O a | 0.7701 | 0.7418 | 0.5716 | 0.0062 | 0.0110 | 0.0224 | 0.0132 | 1.04 |
| O a | 0.1961 | 0.0094 | 0.6832 | 0.0058 | 0.0069 | 0.0151 | 0.0093 | 0.73 |
| O a | 0.5877 | 0.7790 | 0.3359 | 0.0054 | 0.0060 | 0.0106 | 0.0073 | 0.58 |
| O a | 0.9546 | 0.8670 | 0.7958 | 0.0060 | 0.0079 | 0.0189 | 0.0109 | 0.86 |
| O a | 0.0624 | 0.2794 | 0.3370 | 0.0045 | 0.0054 | 0.0107 | 0.0069 | 0.54 |
| O a | 0.1013 | 0.3021 | 0.6638 | 0.0045 | 0.0061 | 0.0123 | 0.0076 | 0.60 |
| O a | 0.6015 | 0.2000 | 0.6731 | 0.0050 | 0.0059 | 0.0120 | 0.0076 | 0.60 |
| O a | 0.0091 | 0.5807 | 0.3425 | 0.0053 | 0.0061 | 0.0119 | 0.0078 | 0.61 |
| O a | 0.1095 | 0.3300 | 0.1753 | 0.0045 | 0.0051 | 0.0106 | 0.0067 | 0.53 |
| O a | 0.3373 | 0.5177 | 0.5377 | 0.0065 | 0.0108 | 0.0312 | 0.0162 | 1.28 |
| O a | 0.5556 | 0.4027 | 0.8252 | 0.0052 | 0.0069 | 0.0106 | 0.0075 | 0.60 |
| O a | 0.8293 | 0.5314 | 0.6935 | 0.0059 | 0.0127 | 0.0378 | 0.0188 | 1.49 |
| O a | 0.6061 | 0.2147 | 0.1758 | 0.0053 | 0.0063 | 0.0098 | 0.0072 | 0.56 |
| O a | 0.6931 | 0.5295 | 0.1800 | 0.0052 | 0.0055 | 0.0086 | 0.0064 | 0.51 |
| O a | 0.0589 | 0.2923 | 0.8363 | 0.0045 | 0.0063 | 0.0197 | 0.0101 | 0.80 |
| O a | 0.5601 | 0.3974 | 0.3388 | 0.0056 | 0.0060 | 0.0099 | 0.0072 | 0.57 |
| O a | 0.4228 | 0.7509 | 0.7232 | 0.0063 | 0.0107 | 0.0258 | 0.0142 | 1.12 |
| O a | 0.6250 | 0.8386 | 0.1715 | 0.0058 | 0.0060 | 0.0104 | 0.0074 | 0.58 |
| O a | 0.1283 | 0.7084 | 0.1779 | 0.0056 | 0.0065 | 0.0088 | 0.0070 | 0.55 |
| Ge a | 0.3391 | 0.8818 | 0.2497 | 0.0042 | 0.0046 | 0.0053 | 0.0047 | 0.37 |
| Ge a | 0.3075 | 0.9161 | 0.8049 | 0.0054 | 0.0060 | 0.0071 | 0.0061 | 0.49 |
| Ge a | 0.3316 | 0.2134 | 0.2521 | 0.0042 | 0.0044 | 0.0047 | 0.0044 | 0.35 |
| Ge a | 0.3317 | 0.2169 | 0.7578 | 0.0042 | 0.0053 | 0.0068 | 0.0055 | 0.43 |
| Ge a | 0.8276 | 0.3667 | 0.7453 | 0.0044 | 0.0051 | 0.0064 | 0.0053 | 0.42 |
| Ge a | 0.8316 | 0.3860 | 0.2536 | 0.0042 | 0.0046 | 0.0047 | 0.0045 | 0.36 |
| Ge a | 0.7498 | 0.7240 | 0.6981 | 0.0049 | 0.0063 | 0.0076 | 0.0063 | 0.50 |
| Ge a | 0.8579 | 0.7268 | 0.2536 | 0.0041 | 0.0048 | 0.0058 | 0.0049 | 0.39 |
| Po a | 0.5185 | 0.1245 | 0.5012 | 0.0053 | 0.0062 | 0.0078 | 0.0064 | 0.51 |
| Po a | 0.7560 | 0.9661 | 0.0587 | 0.0056 | 0.0060 | 0.0070 | 0.0062 | 0.49 |
| Po a | 0.4195 | 0.6288 | 0.4247 | 0.0052 | 0.0066 | 0.0073 | 0.0064 | 0.51 |
| Po a | 0.0675 | 0.9018 | 0.5243 | 0.0056 | 0.0058 | 0.0092 | 0.0069 | 0.54 |
| Po a | 0.0720 | 0.6910 | 0.9603 | 0.0056 | 0.0082 | 0.0097 | 0.0078 | 0.62 |
| Po a | 0.0571 | 0.3404 | 0.5059 | 0.0045 | 0.0061 | 0.0095 | 0.0067 | 0.53 |
| Po a | 0.0693 | 0.2563 | 0.0089 | 0.0049 | 0.0070 | 0.0085 | 0.0068 | 0.54 |
| Po a | 0.6258 | 0.4857 | 0.0033 | 0.0056 | 0.0066 | 0.0077 | 0.0066 | 0.52 |

| T (K) | Mean U of O | Mean U of Ge | Mean U of Po |
| --- | --- | --- | --- |
| 0 | 0.0034 | 0.0013 | 0.0010 |
| 100 | 0.0046 | 0.0021 | 0.0024 |
| 200 | 0.0068 | 0.0036 | 0.0045 |
| 300 | 0.0094 | 0.0052 | 0.0067 |
| 400 | 0.0121 | 0.0069 | 0.0089 |
| 600 | 0.0177 | 0.0102 | 0.0134 |
| 900 | 0.0262 | 0.0152 | 0.0200 |

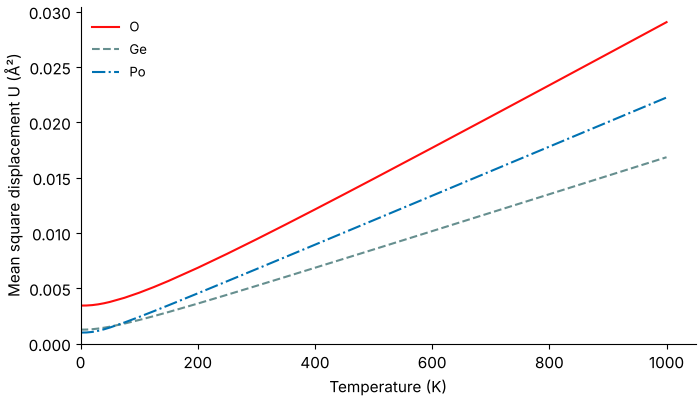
The harmonic mean square displacement along one direction in S49, averaged over directions and over each element's atoms. What remains at 0 K is zero-point motion.

#### The strongest X-ray line, worked through

For 0 0 2, d = 6.4928 Å, so 2θ = 13.63° and sin θ/λ = 0.0770 per Å. Each element's sum is over its atoms in the calculated cell of 40, and holds their phases and thermal factors.

| Element | f (electrons) | Sum, real part | Imaginary part |
| --- | --- | --- | --- |
| O | 7.54 | −9.615 | 0.190 |
| Ge | 30.43 | −7.539 | −0.180 |
| Po | 81.06 | 7.125 | −0.074 |

Adding f times each sum gives |F| = 275.9 electrons. The line's strength is |F|² times the number of equivalent reflections, 2, times the Lorentz and polarisation factor (1 + cos²2θ)/(sin²θ·cos θ) = 139.1.

#### Lines

From 2θ = 3.1° to 70°, 286 distinct reflections reach 1% of the strongest for X-rays. These are the 150 strongest. Reflections that overlap are listed apart.

| h k l | d (Å) | 2θ (°) | Equivalents | X-ray F (electrons) | X-ray strength (strongest = 100) |
| --- | --- | --- | --- | --- | --- |
| 0 0 1 | 12.9857 | 6.80 | 2 | 52.1 | 14.5 |
| 0 1 −1 | 8.1914 | 10.79 | 2 | 66.3 | 9.3 |
| 0 0 2 | 6.4928 | 13.63 | 2 | 275.9 | 100.0 |
| 0 1 −2 | 5.9472 | 14.88 | 2 | 82.1 | 7.4 |
| 1 0 0 | 4.9776 | 17.81 | 2 | 77.0 | 4.5 |
| 1 0 −1 | 4.9443 | 17.93 | 2 | 95.0 | 6.8 |
| 0 1 2 | 4.6647 | 19.01 | 2 | 142.4 | 13.5 |
| 0 2 −1 | 4.4427 | 19.97 | 2 | 72.7 | 3.2 |
| 1 0 1 | 4.3990 | 20.17 | 2 | 186.6 | 20.5 |
| 0 1 −3 | 4.3232 | 20.53 | 2 | 136.0 | 10.5 |
| 0 2 0 | 4.3203 | 20.54 | 2 | 128.0 | 9.3 |
| 1 −1 1 | 4.1378 | 21.46 | 2 | 111.1 | 6.4 |
| 1 1 −2 | 4.0788 | 21.77 | 2 | 80.9 | 3.3 |
| −1 1 2 | 3.6934 | 24.08 | 2 | 215.4 | 18.9 |
| 1 0 2 | 3.6551 | 24.33 | 2 | 240.2 | 23.0 |
| 0 1 3 | 3.5349 | 25.17 | 2 | 187.7 | 13.1 |
| 1 −2 0 | 3.3435 | 26.64 | 2 | 155.4 | 7.9 |
| 1 2 −1 | 3.3310 | 26.74 | 2 | 334.8 | 36.6 |
| 1 −2 1 | 3.2982 | 27.01 | 2 | 469.2 | 70.3 |
| 1 2 −2 | 3.2671 | 27.28 | 2 | 424.8 | 56.5 |
| 0 0 4 | 3.2464 | 27.45 | 2 | 509.5 | 80.1 |
| 0 2 2 | 3.2448 | 27.47 | 2 | 206.6 | 13.2 |
| 1 2 0 | 3.1875 | 27.97 | 2 | 436.6 | 56.6 |
| −1 2 1 | 3.1808 | 28.03 | 2 | 529.1 | 82.7 |
| 1 1 2 | 3.1729 | 28.10 | 2 | 213.6 | 13.4 |
| −1 1 3 | 3.1312 | 28.48 | 2 | 154.6 | 6.8 |
| 1 −2 2 | 3.0677 | 29.09 | 2 | 162.9 | 7.2 |
| 1 −1 3 | 3.0461 | 29.30 | 2 | 311.5 | 26.1 |
| 1 2 −3 | 3.0273 | 29.48 | 2 | 384.5 | 39.2 |
| 1 0 3 | 3.0167 | 29.59 | 2 | 280.3 | 20.7 |
| 1 1 −4 | 2.9926 | 29.83 | 2 | 162.5 | 6.8 |
| 0 2 −4 | 2.9736 | 30.03 | 2 | 410.4 | 42.9 |
| 1 2 1 | 2.9040 | 30.76 | 2 | 205.5 | 10.2 |
| −1 2 2 | 2.8857 | 30.96 | 2 | 192.6 | 8.9 |
| 0 3 0 | 2.8802 | 31.02 | 2 | 171.3 | 7.0 |
| 0 1 4 | 2.8176 | 31.73 | 2 | 351.2 | 27.9 |
| 1 −2 3 | 2.7477 | 32.56 | 2 | 226.5 | 11.0 |
| 0 2 3 | 2.7372 | 32.69 | 2 | 177.8 | 6.7 |
| 1 2 −4 | 2.7077 | 33.06 | 2 | 367.0 | 27.9 |
| 0 1 −5 | 2.6770 | 33.45 | 2 | 149.4 | 4.5 |
| 1 −1 4 | 2.5798 | 34.75 | 2 | 179.5 | 6.0 |
| 1 2 2 | 2.5769 | 34.79 | 2 | 290.0 | 15.6 |
| 1 −3 1 | 2.5630 | 34.98 | 2 | 187.9 | 6.5 |
| −1 2 3 | 2.5549 | 35.10 | 2 | 442.4 | 35.6 |
| 1 1 −5 | 2.5382 | 35.33 | 2 | 269.0 | 13.0 |
| 2 0 −1 | 2.5269 | 35.50 | 2 | 236.3 | 9.9 |
| 1 0 4 | 2.5255 | 35.52 | 2 | 184.6 | 6.0 |
| 2 0 0 | 2.4888 | 36.06 | 2 | 182.7 | 5.7 |
| 1 0 −5 | 2.4869 | 36.09 | 2 | 230.7 | 9.1 |
| 1 −3 2 | 2.4834 | 36.14 | 2 | 434.2 | 32.2 |
| 0 3 −4 | 2.4816 | 36.17 | 2 | 151.7 | 3.9 |
| 2 0 −2 | 2.4721 | 36.31 | 2 | 602.1 | 61.2 |
| 1 3 −3 | 2.4614 | 36.48 | 2 | 149.5 | 3.7 |
| 1 3 0 | 2.4424 | 36.77 | 2 | 428.4 | 30.1 |
| −2 1 1 | 2.4258 | 37.03 | 2 | 208.6 | 7.0 |
| 2 1 −1 | 2.4249 | 37.04 | 2 | 142.1 | 3.3 |
| 1 2 −5 | 2.3867 | 37.66 | 2 | 274.0 | 11.7 |
| 2 0 1 | 2.3693 | 37.95 | 2 | 169.3 | 4.4 |
| 2 0 −3 | 2.3408 | 38.43 | 2 | 231.6 | 8.0 |
| 2 −1 1 | 2.3400 | 38.44 | 2 | 231.3 | 8.0 |
| 0 1 5 | 2.3328 | 38.56 | 2 | 185.5 | 5.1 |
| −1 3 2 | 2.2724 | 39.63 | 2 | 286.5 | 11.4 |
| −1 2 4 | 2.2464 | 40.11 | 2 | 182.5 | 4.5 |
| 2 1 1 | 2.2336 | 40.35 | 2 | 292.3 | 11.4 |
| 0 3 −5 | 2.2223 | 40.56 | 2 | 183.2 | 4.4 |
| 0 4 −1 | 2.2220 | 40.57 | 2 | 399.0 | 21.0 |
| 0 4 −2 | 2.2214 | 40.58 | 2 | 158.7 | 3.3 |
| 1 −1 5 | 2.2109 | 40.78 | 2 | 241.8 | 7.6 |
| 2 −2 0 | 2.2030 | 40.93 | 2 | 206.8 | 5.5 |
| 2 0 2 | 2.1995 | 41.00 | 2 | 312.3 | 12.6 |
| 2 2 −1 | 2.1806 | 41.37 | 2 | 230.3 | 6.7 |
| 2 0 −4 | 2.1655 | 41.67 | 2 | 203.2 | 5.1 |
| 0 0 6 | 2.1643 | 41.70 | 2 | 180.3 | 4.0 |
| 0 2 −6 | 2.1616 | 41.75 | 2 | 173.4 | 3.7 |
| 0 4 0 | 2.1602 | 41.78 | 2 | 195.5 | 4.7 |
| 0 4 −3 | 2.1585 | 41.82 | 2 | 373.5 | 17.2 |
| 1 −2 5 | 2.1300 | 42.40 | 2 | 204.2 | 5.0 |
| 1 3 −5 | 2.1193 | 42.63 | 2 | 201.5 | 4.8 |
| −2 2 2 | 2.1039 | 42.95 | 2 | 219.3 | 5.6 |
| 1 2 −6 | 2.1010 | 43.02 | 2 | 193.5 | 4.3 |
| 2 −2 2 | 2.0689 | 43.72 | 2 | 340.7 | 13.0 |
| 0 4 1 | 2.0502 | 44.14 | 2 | 382.5 | 16.0 |
| 2 2 1 | 2.0019 | 45.26 | 2 | 332.2 | 11.4 |
| 1 2 4 | 1.9992 | 45.33 | 2 | 193.3 | 3.8 |
| 0 1 6 | 1.9865 | 45.63 | 2 | 254.5 | 6.6 |
| 0 3 −6 | 1.9824 | 45.73 | 2 | 181.2 | 3.3 |
| −1 2 5 | 1.9803 | 45.78 | 2 | 248.5 | 6.2 |
| 2 0 −5 | 1.9770 | 45.86 | 2 | 250.6 | 6.3 |
| 1 −4 3 | 1.9530 | 46.46 | 2 | 213.4 | 4.4 |
| 1 −1 6 | 1.9217 | 47.26 | 2 | 187.9 | 3.3 |
| 0 4 −5 | 1.9099 | 47.57 | 2 | 190.8 | 3.4 |
| 1 1 −7 | 1.8968 | 47.92 | 2 | 282.4 | 7.2 |
| 2 1 3 | 1.8957 | 47.95 | 2 | 287.6 | 7.5 |
| 1 −2 6 | 1.8824 | 48.31 | 2 | 332.0 | 9.8 |
| 1 0 6 | 1.8694 | 48.67 | 2 | 203.4 | 3.6 |
| 1 2 −7 | 1.8588 | 48.96 | 2 | 224.5 | 4.4 |
| 2 −1 4 | 1.8549 | 49.07 | 2 | 209.4 | 3.8 |
| 2 0 −6 | 1.7951 | 50.82 | 2 | 546.5 | 23.7 |
| 0 5 −2 | 1.7836 | 51.18 | 2 | 307.0 | 7.4 |
| 2 2 −6 | 1.7683 | 51.65 | 2 | 210.5 | 3.4 |
| 1 −3 6 | 1.7667 | 51.70 | 2 | 412.4 | 13.0 |
| 0 4 3 | 1.7658 | 51.73 | 2 | 303.3 | 7.0 |
| 1 3 −7 | 1.7469 | 52.33 | 2 | 246.1 | 4.5 |
| 1 −4 5 | 1.7343 | 52.74 | 2 | 263.2 | 5.1 |
| 1 4 2 | 1.7316 | 52.83 | 2 | 264.7 | 5.1 |
| 0 1 7 | 1.7279 | 52.95 | 2 | 358.6 | 9.3 |
| 1 3 4 | 1.7223 | 53.13 | 2 | 566.3 | 23.0 |
| 0 5 −4 | 1.7117 | 53.49 | 2 | 294.6 | 6.1 |
| −1 3 5 | 1.7104 | 53.53 | 2 | 224.6 | 3.6 |
| −2 1 6 | 1.7007 | 53.87 | 2 | 323.9 | 7.3 |
| 1 −1 7 | 1.6931 | 54.12 | 2 | 280.6 | 5.4 |
| 3 0 −2 | 1.6792 | 54.61 | 2 | 255.3 | 4.4 |
| 0 1 −8 | 1.6723 | 54.85 | 2 | 226.9 | 3.4 |
| 2 4 −3 | 1.6628 | 55.20 | 2 | 407.4 | 10.9 |
| 3 0 0 | 1.6592 | 55.32 | 2 | 308.4 | 6.2 |
| 1 2 −8 | 1.6572 | 55.40 | 2 | 293.6 | 5.6 |
| 2 4 −1 | 1.6414 | 55.98 | 2 | 320.5 | 6.5 |
| 0 4 −7 | 1.6199 | 56.79 | 2 | 293.5 | 5.3 |
| 1 5 0 | 1.6087 | 57.22 | 2 | 255.8 | 4.0 |
| 2 4 0 | 1.5938 | 57.80 | 2 | 246.2 | 3.6 |
| 0 3 −8 | 1.5932 | 57.83 | 2 | 322.1 | 6.1 |
| −2 4 2 | 1.5904 | 57.94 | 2 | 317.9 | 6.0 |
| 1 3 −8 | 1.5851 | 58.15 | 2 | 267.6 | 4.2 |
| 2 4 −5 | 1.5818 | 58.28 | 2 | 437.3 | 11.1 |
| −3 2 1 | 1.5772 | 58.47 | 2 | 250.5 | 3.6 |
| 2 1 5 | 1.5742 | 58.59 | 2 | 392.6 | 8.9 |
| 3 2 −2 | 1.5733 | 58.63 | 2 | 344.4 | 6.8 |
| −1 3 6 | 1.5524 | 59.50 | 2 | 444.0 | 11.0 |
| 0 5 −6 | 1.5510 | 59.56 | 2 | 347.8 | 6.7 |
| 3 −1 2 | 1.5484 | 59.67 | 2 | 269.6 | 4.0 |
| 2 −1 6 | 1.5395 | 60.05 | 2 | 268.3 | 3.9 |
| 3 2 −4 | 1.5336 | 60.30 | 2 | 369.0 | 7.3 |
| 0 1 8 | 1.5280 | 60.55 | 2 | 326.0 | 5.7 |
| −3 2 3 | 1.5165 | 61.05 | 2 | 291.1 | 4.4 |
| 2 0 6 | 1.5083 | 61.42 | 2 | 368.8 | 7.0 |
| 1 1 −9 | 1.4939 | 62.08 | 2 | 375.8 | 7.1 |
| 0 6 −2 | 1.4860 | 62.45 | 2 | 259.1 | 3.3 |
| 0 5 3 | 1.4833 | 62.57 | 2 | 279.0 | 3.9 |
| 3 −3 0 | 1.4687 | 63.27 | 2 | 477.3 | 11.0 |
| 3 3 −2 | 1.4604 | 63.67 | 2 | 374.6 | 6.7 |
| 2 −4 5 | 1.4563 | 63.87 | 2 | 332.3 | 5.2 |
| 2 −5 0 | 1.4527 | 64.05 | 2 | 292.5 | 4.0 |
| 2 4 −7 | 1.4358 | 64.89 | 2 | 271.6 | 3.4 |
| 1 3 6 | 1.4242 | 65.48 | 2 | 300.5 | 4.1 |
| 2 −5 3 | 1.4239 | 65.50 | 2 | 297.3 | 4.0 |
| 3 2 −6 | 1.4231 | 65.54 | 2 | 443.0 | 8.8 |
| 1 6 −2 | 1.4201 | 65.70 | 2 | 286.0 | 3.7 |
| 1 6 −4 | 1.4097 | 66.25 | 2 | 308.2 | 4.2 |
| −3 2 5 | 1.3934 | 67.12 | 2 | 343.2 | 5.0 |
| −3 3 4 | 1.3522 | 69.46 | 2 | 336.1 | 4.5 |

### Limits

Texture, absorption, anomalous scattering and diffuse scattering are left out. The peaks' angles have no error bar, since PET-MAD's relaxed structure is too far from DFT's for their lines to be compared. For these phonons DFT's structure of S49 was relaxed afresh in PET-MAD, which changed it by 1.7% in volume and up to 0.55 Å in an atom's place. Only the thermal motion and expansion come from the result, which can differ from the search's structure too. No separate long-range electric term is added to the phonons, so the splitting of longitudinal from transverse optical modes is missing at Γ and rough near it. No neutron scattering length is tabulated for Po in pymatgen, so there is no neutron pattern.

## Local structure and the atoms' vibrations of polymorph S49

The potential here is PET-MAD (pet-mad-s v1.6.0), an open one that learned r²SCAN and covers these elements. It has no spin–orbit coupling, and no bar covers that. Po is given a mass of 208.98, and the heat and damage of radioactive decay are left out.

Total scattering and X-ray absorption fine structure see distances between atoms, blurred by vibration. Neighbours tend to move together, so the blur is less than their separate motions would give. For two atoms joined by the unit vector d, the mean square relative displacement is σ² = d·U₁·d + d·U₂·d − 2⟨(d·u₁)(d·u₂)⟩, where U is an atom's own mean square displacement and the last term is summed over all the phonons with their phases.

### Polymorph S49

The phonons are PET-MAD's, from a supercell of 360 atoms and a mesh of 12×8×4 wave vectors. Distances are those of its static structure, with no thermal expansion.

#### Near contacts

Each row is a set of contacts that symmetry makes equal, in the first shell of its two elements. Two elements are listed if their shortest distance is within 1.25 times the larger of their nearest-neighbour distances. A shell ends at the widest gap in their distances that begins within 1.35 times the shortest. σ² is in Å². The last column is the share of the two atoms' separate motion at 300 K that their moving together removes.

| Pair | Length (Å) | In the primitive cell | σ² at 20 K | σ² at 100 K | σ² at 200 K | σ² at 300 K | σ² at 450 K | σ² at 600 K | Correlation |
| --- | --- | --- | --- | --- | --- | --- | --- | --- | --- |
| Ge–O | 1.739 | 1 | 0.0017 | 0.0017 | 0.0017 | 0.0019 | 0.0022 | 0.0026 | 86% |
| Ge–O | 1.746 | 1 | 0.0017 | 0.0017 | 0.0018 | 0.0019 | 0.0023 | 0.0027 | 85% |
| Ge–O | 1.749 | 1 | 0.0019 | 0.0019 | 0.0019 | 0.0021 | 0.0024 | 0.0029 | 82% |
| Ge–O | 1.753 | 1 | 0.0017 | 0.0018 | 0.0019 | 0.0021 | 0.0025 | 0.0030 | 83% |
| Ge–O | 1.760 | 1 | 0.0018 | 0.0018 | 0.0019 | 0.0020 | 0.0024 | 0.0029 | 86% |
| Ge–O | 1.791 | 1 | 0.0020 | 0.0020 | 0.0021 | 0.0023 | 0.0027 | 0.0033 | 78% |
| Ge–O | 1.799 | 1 | 0.0020 | 0.0020 | 0.0022 | 0.0024 | 0.0029 | 0.0035 | 84% |
| Ge–O | 1.803 | 1 | 0.0021 | 0.0021 | 0.0022 | 0.0024 | 0.0030 | 0.0036 | 82% |
| Ge–O | 1.820 | 1 | 0.0021 | 0.0021 | 0.0023 | 0.0025 | 0.0031 | 0.0038 | 78% |
| Ge–O | 1.828 | 1 | 0.0022 | 0.0022 | 0.0024 | 0.0028 | 0.0034 | 0.0042 | 76% |
| Ge–O | 1.829 | 1 | 0.0022 | 0.0023 | 0.0024 | 0.0027 | 0.0034 | 0.0041 | 71% |
| Ge–O | 1.832 | 1 | 0.0022 | 0.0022 | 0.0024 | 0.0027 | 0.0033 | 0.0040 | 76% |
| Ge–O | 1.858 | 1 | 0.0025 | 0.0026 | 0.0028 | 0.0033 | 0.0042 | 0.0053 | 73% |
| Ge–O | 1.863 | 1 | 0.0024 | 0.0025 | 0.0027 | 0.0031 | 0.0040 | 0.0049 | 69% |
| Ge–O | 1.870 | 1 | 0.0025 | 0.0025 | 0.0028 | 0.0033 | 0.0042 | 0.0053 | 68% |
| Ge–O | 1.872 | 1 | 0.0025 | 0.0026 | 0.0028 | 0.0033 | 0.0041 | 0.0052 | 66% |
| Ge–O | 1.873 | 1 | 0.0025 | 0.0025 | 0.0028 | 0.0032 | 0.0041 | 0.0051 | 71% |
| Ge–O | 1.876 | 1 | 0.0025 | 0.0026 | 0.0028 | 0.0033 | 0.0042 | 0.0052 | 67% |
| Ge–O | 1.882 | 1 | 0.0025 | 0.0025 | 0.0028 | 0.0032 | 0.0041 | 0.0051 | 64% |
| Ge–O | 1.882 | 1 | 0.0026 | 0.0027 | 0.0029 | 0.0035 | 0.0045 | 0.0056 | 65% |
| Ge–O | 1.888 | 1 | 0.0026 | 0.0026 | 0.0029 | 0.0034 | 0.0043 | 0.0054 | 64% |
| Ge–O | 1.889 | 1 | 0.0028 | 0.0028 | 0.0032 | 0.0038 | 0.0050 | 0.0063 | 65% |
| Ge–O | 1.891 | 1 | 0.0025 | 0.0026 | 0.0029 | 0.0034 | 0.0043 | 0.0054 | 63% |
| Ge–O | 1.893 | 1 | 0.0026 | 0.0027 | 0.0029 | 0.0034 | 0.0044 | 0.0055 | 67% |
| Ge–O | 1.895 | 1 | 0.0027 | 0.0028 | 0.0031 | 0.0037 | 0.0048 | 0.0060 | 65% |
| Ge–O | 1.895 | 1 | 0.0025 | 0.0026 | 0.0029 | 0.0033 | 0.0043 | 0.0053 | 68% |
| Ge–O | 1.908 | 1 | 0.0028 | 0.0029 | 0.0032 | 0.0039 | 0.0051 | 0.0064 | 61% |
| Ge–O | 1.908 | 1 | 0.0027 | 0.0028 | 0.0032 | 0.0038 | 0.0049 | 0.0062 | 65% |
| Ge–O | 1.908 | 1 | 0.0028 | 0.0028 | 0.0032 | 0.0038 | 0.0049 | 0.0062 | 62% |
| Ge–O | 1.910 | 1 | 0.0028 | 0.0029 | 0.0033 | 0.0039 | 0.0051 | 0.0064 | 61% |
| Ge–O | 1.919 | 1 | 0.0030 | 0.0031 | 0.0036 | 0.0044 | 0.0058 | 0.0074 | 56% |
| Ge–O | 1.921 | 1 | 0.0028 | 0.0028 | 0.0032 | 0.0038 | 0.0050 | 0.0063 | 66% |
| Ge–O | 1.923 | 1 | 0.0028 | 0.0029 | 0.0033 | 0.0039 | 0.0051 | 0.0065 | 59% |
| Ge–O | 1.923 | 1 | 0.0028 | 0.0030 | 0.0034 | 0.0042 | 0.0055 | 0.0069 | 59% |
| Ge–O | 1.925 | 1 | 0.0028 | 0.0029 | 0.0033 | 0.0040 | 0.0052 | 0.0065 | 63% |
| Ge–O | 1.929 | 1 | 0.0028 | 0.0029 | 0.0034 | 0.0041 | 0.0054 | 0.0068 | 57% |
| Ge–O | 1.939 | 1 | 0.0032 | 0.0033 | 0.0039 | 0.0048 | 0.0065 | 0.0083 | 55% |
| Ge–O | 1.940 | 1 | 0.0031 | 0.0032 | 0.0038 | 0.0047 | 0.0063 | 0.0080 | 65% |
| Ge–O | 1.951 | 1 | 0.0031 | 0.0033 | 0.0040 | 0.0049 | 0.0066 | 0.0085 | 63% |
| Ge–O | 1.959 | 1 | 0.0033 | 0.0035 | 0.0042 | 0.0053 | 0.0071 | 0.0091 | 51% |
| Ge–O | 1.969 | 1 | 0.0031 | 0.0034 | 0.0042 | 0.0054 | 0.0073 | 0.0093 | 57% |
| Ge–O | 1.973 | 1 | 0.0035 | 0.0039 | 0.0049 | 0.0063 | 0.0086 | 0.0111 | 47% |
| Ge–O | 1.980 | 1 | 0.0035 | 0.0037 | 0.0045 | 0.0058 | 0.0078 | 0.0101 | 48% |
| Ge–O | 2.007 | 1 | 0.0038 | 0.0044 | 0.0058 | 0.0076 | 0.0106 | 0.0138 | 37% |
| Po–O | 2.046 | 1 | 0.0021 | 0.0021 | 0.0023 | 0.0027 | 0.0033 | 0.0041 | 84% |
| Po–O | 2.107 | 1 | 0.0025 | 0.0026 | 0.0029 | 0.0035 | 0.0045 | 0.0057 | 72% |
| Po–O | 2.155 | 1 | 0.0025 | 0.0026 | 0.0032 | 0.0040 | 0.0053 | 0.0067 | 69% |
| Po–O | 2.185 | 1 | 0.0024 | 0.0027 | 0.0033 | 0.0042 | 0.0056 | 0.0072 | 61% |
| Po–O | 2.186 | 1 | 0.0027 | 0.0030 | 0.0038 | 0.0048 | 0.0065 | 0.0083 | 61% |
| Po–O | 2.207 | 1 | 0.0024 | 0.0025 | 0.0030 | 0.0037 | 0.0049 | 0.0063 | 65% |
| Po–O | 2.215 | 1 | 0.0034 | 0.0040 | 0.0056 | 0.0075 | 0.0106 | 0.0138 | 38% |
| Po–O | 2.222 | 1 | 0.0025 | 0.0026 | 0.0032 | 0.0039 | 0.0053 | 0.0067 | 64% |
| Po–O | 2.223 | 1 | 0.0029 | 0.0033 | 0.0043 | 0.0055 | 0.0076 | 0.0098 | 65% |
| Po–O | 2.232 | 1 | 0.0032 | 0.0040 | 0.0057 | 0.0076 | 0.0108 | 0.0140 | 41% |
| Po–O | 2.256 | 1 | 0.0027 | 0.0030 | 0.0039 | 0.0049 | 0.0067 | 0.0086 | 57% |
| Po–O | 2.277 | 1 | 0.0026 | 0.0028 | 0.0035 | 0.0044 | 0.0059 | 0.0076 | 60% |
| Po–O | 2.289 | 1 | 0.0027 | 0.0032 | 0.0042 | 0.0055 | 0.0075 | 0.0097 | 42% |
| Po–O | 2.290 | 1 | 0.0025 | 0.0028 | 0.0036 | 0.0046 | 0.0063 | 0.0081 | 51% |
| Po–O | 2.310 | 1 | 0.0030 | 0.0035 | 0.0046 | 0.0061 | 0.0084 | 0.0109 | 48% |
| Po–O | 2.317 | 1 | 0.0037 | 0.0046 | 0.0068 | 0.0092 | 0.0132 | 0.0172 | 28% |
| Po–O | 2.362 | 1 | 0.0032 | 0.0040 | 0.0057 | 0.0077 | 0.0109 | 0.0142 | 35% |
| Po–O | 2.400 | 1 | 0.0032 | 0.0038 | 0.0052 | 0.0069 | 0.0097 | 0.0125 | 41% |
| Po–O | 2.438 | 1 | 0.0038 | 0.0049 | 0.0073 | 0.0100 | 0.0143 | 0.0187 | 24% |
| Po–O | 2.452 | 1 | 0.0044 | 0.0063 | 0.0100 | 0.0140 | 0.0204 | 0.0268 | 20% |
| Po–O | 2.484 | 1 | 0.0039 | 0.0050 | 0.0073 | 0.0101 | 0.0144 | 0.0188 | 39% |
| Po–O | 2.508 | 1 | 0.0049 | 0.0072 | 0.0116 | 0.0164 | 0.0239 | 0.0316 | 5% |
| Po–O | 2.675 | 1 | 0.0048 | 0.0069 | 0.0109 | 0.0154 | 0.0223 | 0.0294 | 16% |
| Po–O | 2.682 | 1 | 0.0038 | 0.0054 | 0.0083 | 0.0116 | 0.0167 | 0.0220 | 20% |

Where a shell is narrow, a measurement sees its thermal σ² and the static variance of its lengths added together. By kind, and split at any gap of over 0.2 Å, these are:

| Pair | Contacts in the primitive cell | Mean length (Å) | Static variance (Å²) | Thermal σ² at 20 K (Å²) | At 300 K | Range of lengths (Å) | Range of σ² at 300 K |
| --- | --- | --- | --- | --- | --- | --- | --- |
| Ge–O | 44 | 1.879 | 0.0044 | 0.0026 | 0.0036 | 1.739 to 2.007 | 0.0019 to 0.0076 |
| Po–O | 24 | 2.313 | 0.0250 | 0.0032 | 0.0073 | 2.046 to 2.682 | 0.0027 to 0.0164 |

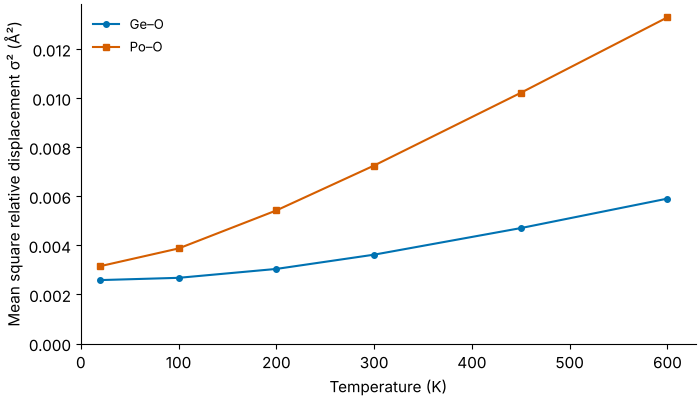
The mean σ² of each kind of near contact in S49. A stiff bond has a small value that rises slowly.

#### Pair distribution

Every pair within 13.5 Å adds a Gaussian of variance σ² at its distance. With ρᵢⱼ(r) the pairs of two elements per Å and per atom, each counted from both of its atoms, ρ the atoms per Å³ and w an element's weight, G(r) = Σ wᵢ·wⱼ·ρᵢⱼ(r)/(⟨w⟩²·r) − 4πr·ρ. Here ρ = 1/14.751. For X-rays w is taken as the atomic number. At 300 K, in 1/Å²:

| r (Å) | X-rays |
| --- | --- |
| 1.20 | −1.02 |
| 1.30 | −1.11 |
| 1.40 | −1.19 |
| 1.50 | −1.28 |
| 1.60 | −1.36 |
| 1.70 | −1.16 |
| 1.80 | −0.38 |
| 1.90 | 0.05 |
| 2.00 | −0.92 |
| 2.10 | −1.11 |
| 2.20 | −0.64 |
| 2.30 | −0.84 |
| 2.40 | −1.35 |
| 2.50 | −1.72 |
| 2.60 | −1.91 |
| 2.70 | −1.93 |
| 2.80 | −1.77 |
| 2.90 | 0.89 |
| 3.00 | 2.05 |
| 3.10 | 0.20 |
| 3.20 | −0.95 |
| 3.30 | −0.29 |
| 3.40 | 0.50 |
| 3.50 | 1.26 |
| 3.60 | 2.93 |
| 3.70 | 4.77 |
| 3.80 | 3.45 |
| 3.90 | 0.78 |
| 4.00 | −0.39 |
| 4.10 | −0.76 |
| 4.20 | −1.24 |
| 4.30 | −1.31 |
| 4.40 | −0.57 |
| 4.50 | −0.25 |
| 4.60 | −0.73 |
| 4.70 | −0.98 |
| 4.80 | −0.58 |
| 4.90 | 0.12 |
| 5.00 | 1.01 |
| 5.10 | 2.02 |
| 5.20 | 1.02 |
| 5.30 | −0.45 |
| 5.40 | −0.97 |
| 5.50 | −1.38 |
| 5.60 | −1.67 |
| 5.70 | −1.50 |
| 5.80 | −1.05 |
| 5.90 | −0.86 |
| 6.00 | −0.78 |
| 6.10 | −1.02 |
| 6.20 | −1.07 |
| 6.30 | −0.04 |
| 6.40 | 1.03 |
| 6.50 | 1.12 |
| 6.60 | 0.43 |
| 6.70 | −0.21 |
| 6.80 | 0.00 |
| 6.90 | 0.21 |
| 7.00 | 0.20 |
| 7.10 | 0.55 |
| 7.20 | 1.06 |
| 7.30 | 1.35 |
| 7.40 | 1.39 |
| 7.50 | 1.29 |
| 7.60 | 1.23 |
| 7.70 | 0.97 |
| 7.80 | 0.60 |
| 7.90 | 0.28 |
| 8.00 | −0.05 |

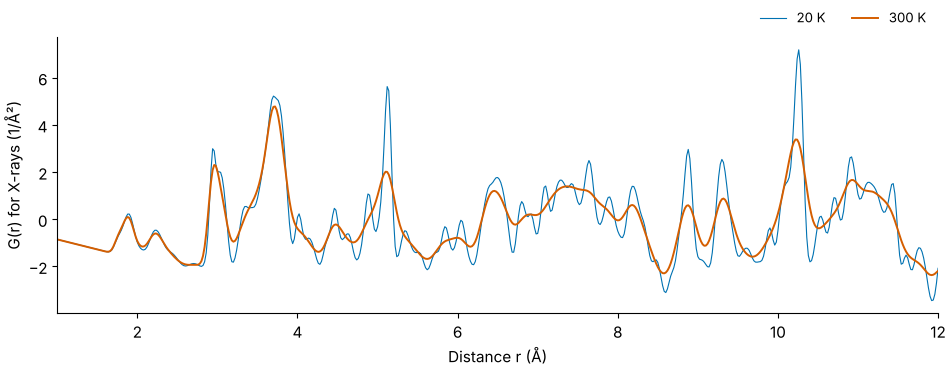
The reduced pair distribution function of S49 at 20 and 300 K, weighted for X-rays. The peaks' widths come from harmonic vibration alone, with no instrument's blur.

#### Kinetic energies and isotopes

An atom's kinetic energy K is half of its share of every mode's energy, and its mean force constant is its mass times its mean square angular frequency. K exceeds the classical 3kT/2 by an amount that, when hot, goes as the force constant over the mass, so among one element's sites the stiffest draws the heavy isotopes most. Modes too soft to count elsewhere are given their classical energy here. For a nominal isotope one unit heavier than the element's mean mass m, whether or not it has one, ln β = (K/kT − 3/2)/(m + 1), to first order in the mass. For the first site below at 300 K that is (50.763/25.852 − 1.5)/(16.00 + 1) = 27.27×10⁻³. Between two phases at equilibrium the difference of their 1000 ln β is the vibrational part of the fractionation, per thousand. In the heaviest elements the nucleus's size matters more.

| Element | Atoms | Nearest neighbour (Å) | K at 20 K (meV) | K at 300 K | K at 600 K | Force constant (N/m) | 1000 ln β at 300 K | At 600 K |
| --- | --- | --- | --- | --- | --- | --- | --- | --- |
| O | 1 | 1.858 | 35.151 | 50.763 | 84.006 | 168 | 27.27 | 7.34 |
| O | 1 | 1.803 | 43.192 | 56.127 | 87.139 | 253 | 39.48 | 10.90 |
| O | 1 | 1.908 | 39.835 | 52.998 | 85.230 | 200 | 32.36 | 8.73 |
| O | 1 | 1.829 | 42.646 | 54.906 | 86.332 | 230 | 36.70 | 9.98 |
| O | 1 | 1.888 | 43.656 | 55.226 | 86.490 | 234 | 37.43 | 10.16 |
| O | 1 | 1.749 | 34.543 | 50.993 | 84.259 | 176 | 27.80 | 7.63 |
| O | 1 | 1.951 | 39.432 | 52.884 | 85.177 | 199 | 32.10 | 8.67 |
| O | 1 | 1.863 | 40.803 | 53.725 | 85.661 | 212 | 34.01 | 9.22 |
| O | 1 | 1.799 | 42.046 | 55.389 | 86.765 | 243 | 37.80 | 10.48 |
| O | 1 | 1.923 | 41.691 | 54.114 | 85.877 | 218 | 34.90 | 9.47 |
| O | 1 | 1.870 | 42.224 | 54.691 | 86.232 | 228 | 36.21 | 9.87 |
| O | 1 | 1.820 | 44.867 | 56.464 | 87.257 | 255 | 40.25 | 11.04 |
| O | 1 | 1.923 | 37.847 | 51.690 | 84.484 | 180 | 29.38 | 7.88 |
| O | 1 | 1.882 | 44.041 | 55.671 | 86.770 | 242 | 38.44 | 10.48 |
| O | 1 | 2.046 | 33.200 | 49.898 | 83.531 | 156 | 25.30 | 6.80 |
| O | 1 | 1.873 | 41.745 | 54.014 | 85.799 | 215 | 34.67 | 9.38 |
| O | 1 | 1.746 | 40.759 | 56.997 | 88.189 | 288 | 41.46 | 12.10 |
| O | 1 | 1.882 | 39.589 | 52.835 | 85.135 | 198 | 31.99 | 8.62 |
| O | 1 | 1.872 | 41.594 | 53.865 | 85.699 | 213 | 34.33 | 9.26 |
| O | 1 | 1.791 | 42.878 | 55.982 | 87.084 | 252 | 39.15 | 10.84 |
| O | 1 | 1.919 | 37.497 | 51.350 | 84.280 | 175 | 28.61 | 7.65 |
| O | 1 | 1.739 | 43.987 | 58.097 | 88.662 | 299 | 43.96 | 12.64 |
| O | 1 | 1.959 | 36.576 | 50.776 | 83.961 | 166 | 27.30 | 7.29 |
| O | 1 | 1.925 | 38.854 | 51.898 | 84.559 | 182 | 29.85 | 7.97 |
| Ge | 1 | 1.876 | 24.598 | 44.877 | 80.738 | 372 | 3.20 | 0.84 |
| Ge | 1 | 1.760 | 25.740 | 46.030 | 81.431 | 458 | 3.81 | 1.02 |
| Ge | 1 | 1.882 | 24.820 | 44.921 | 80.760 | 375 | 3.23 | 0.84 |
| Ge | 1 | 1.832 | 24.974 | 45.184 | 80.916 | 394 | 3.37 | 0.88 |
| Ge | 1 | 1.753 | 26.987 | 46.543 | 81.711 | 491 | 4.08 | 1.09 |
| Ge | 1 | 1.889 | 24.512 | 44.765 | 80.672 | 364 | 3.15 | 0.82 |
| Ge | 1 | 1.739 | 27.091 | 47.103 | 82.075 | 538 | 4.37 | 1.19 |
| Ge | 1 | 1.829 | 23.904 | 44.718 | 80.672 | 365 | 3.12 | 0.82 |
| Po | 1 | 2.222 | 10.314 | 39.926 | 78.139 | 194 | not calculated | not calculated |
| Po | 1 | 2.186 | 9.834 | 39.865 | 78.110 | 185 | not calculated | not calculated |
| Po | 1 | 2.107 | 10.218 | 40.029 | 78.197 | 214 | not calculated | not calculated |
| Po | 1 | 2.155 | 9.365 | 39.735 | 78.043 | 162 | not calculated | not calculated |
| Po | 1 | 2.223 | 8.772 | 39.618 | 77.982 | 142 | not calculated | not calculated |
| Po | 1 | 2.046 | 10.930 | 40.255 | 78.317 | 255 | not calculated | not calculated |
| Po | 1 | 2.207 | 9.439 | 39.758 | 78.054 | 166 | not calculated | not calculated |
| Po | 1 | 2.256 | 9.715 | 39.773 | 78.060 | 168 | not calculated | not calculated |

### Limits

The motion is harmonic, so the peaks are symmetric. These values have no error bar of their own. For these phonons DFT's structure of S49 was relaxed afresh in PET-MAD, which changed it by 1.7% in volume and up to 0.55 Å in an atom's place. The phonons are those of the result, which can differ from the search's structure too. No separate long-range electric term is added to the phonons, so the splitting of longitudinal from transverse optical modes is missing at Γ and rough near it. No neutron scattering length is tabulated for Po in pymatgen, so no G(r) is given for neutrons.
